# Simulated properties of CsRbZn3AuH9, polymorph S36

The nominal charges in CsRbZn3AuH9 are Cs +1, Rb +1, Zn +2, Au +1 and H -1. A structure search gave the polymorphs and their orderings their names. “The learned potential” is the interatomic potential of that search. These logs supplement a report on the compound, whose other calculations supply the inputs that aren't derived here.

S36, an ordered state, as relaxed in r²SCAN+rVV10 with no U, in fractional coordinates:
P1; a 10.075, b 10.238, c 10.802, α 95.6, β 108.5, γ 109.7
Cs 0.116 0.156 0.869
Cs 0.977 0.326 0.538
Cs 0.120 0.648 0.378
Cs 0.587 0.552 0.234
Rb 0.590 0.049 0.732
Rb 0.514 0.433 0.679
Rb 0.005 0.845 0.053
Rb 0.512 0.929 0.173
Zn 0.835 0.119 0.062
Zn 0.799 0.349 0.056
Zn 0.921 0.402 0.885
Zn 0.268 0.854 0.841
Zn 0.180 0.087 0.530
Zn 0.303 0.125 0.359
Zn 0.830 0.643 0.584
Zn 0.808 0.874 0.546
Zn 0.931 0.899 0.374
Zn 0.270 0.356 0.346
Zn 0.172 0.587 0.037
Zn 0.289 0.618 0.859
H 0.686 0.616 0.968
H 0.485 0.341 0.946
H 0.541 0.229 0.239
H 0.435 0.381 0.924
H 0.645 0.665 0.952
H 0.599 0.245 0.206
H 0.681 0.168 0.024
H 0.743 0.384 0.901
H 0.812 0.997 0.944
H 0.422 0.303 0.380
H 0.358 0.102 0.519
H 0.301 0.979 0.960
H 0.829 0.598 0.744
H 0.796 0.448 0.175
H 0.869 0.274 0.759
H 0.273 0.916 0.689
H 0.298 0.504 0.757
H 0.228 0.219 0.650
H 0.662 0.101 0.477
H 0.483 0.835 0.451
H 0.506 0.733 0.711
H 0.435 0.877 0.429
H 0.615 0.144 0.453
H 0.558 0.742 0.674
H 0.684 0.703 0.538
H 0.751 0.880 0.381
H 0.792 0.505 0.475
H 0.415 0.794 0.879
H 0.346 0.601 0.021
H 0.301 0.476 0.469
H 0.832 0.052 0.212
H 0.803 0.999 0.639
H 0.891 0.767 0.256
H 0.269 0.431 0.200
H 0.311 0.015 0.251
H 0.221 0.722 0.155
Au 0.030 0.129 0.288
Au 0.075 0.858 0.620
Au 0.024 0.635 0.801
Au 0.072 0.353 0.122
Cs has 6 to 13 H at 2.86–3.46 Å (uncounted ones from 3.51); Rb has 7 to 14 H at 2.78–3.34 Å; Zn has 2 or 3 H at 1.57–1.84 Å; Au has 1 H at 1.74–1.75 Å; H–H contacts of 0.75 Å.
By those neighbours, the Cs polyhedra share corners and edges with one another and form chains; the Rb polyhedra share corners, edges and faces with one another and form a three-dimensional network; the Zn polyhedra share corners with one another and form isolated groups; no two Au share an anion. All the bonds between cations and anions together form a three-dimensional network.

A calculation below may use another cell or other axes, or relax the structure again.

## Charges and bonding of CsRbZn3AuH9 in polymorph S36

It is one ordered structure, in space group P1.

Bader's analysis divides space at the surfaces across which the electron density has no gradient, so that each nucleus has a basin. The basins were found in the density of all electrons, rebuilt from the projector-augmented waves, with the weights of Yu and Trinkle in critic2. The smooth valence density was then added up in them, since a grid can't resolve the cusps at the nuclei.

The cell has 60 atoms, and these vectors in Å, which fix the axes x, y and z and all fractional coordinates: a₁ = (10.0750, -0.0003, 0.0014); a₂ = (-3.4478, 9.6404, -0.0016); a₃ = (-3.4305, -2.3421, 9.9713). The density is that of r²SCAN+rVV10 in VASP at 600 eV, on a 3×3×3 mesh of k-points, and is tabulated on a grid of 180×180×192 points.

```
       N       E                     dE             d eps       ncg     rms          rms(c)
DAV:   1    -0.601732277054E+03   -0.60173E+03   -0.19822E+01 10440   0.739E+01    0.520E+01
DAV:   2    -0.599239287641E+03    0.24930E+01   -0.71574E+00 10185   0.497E+01    0.326E+01
DAV:   3    -0.599459841177E+03   -0.22055E+00   -0.41353E+00 11550   0.278E+01    0.615E+00
DAV:   4    -0.599291039093E+03    0.16880E+00   -0.12995E+00 10230   0.294E+01    0.329E+00
DAV:   5    -0.599301009236E+03   -0.99701E-02   -0.25566E-01 10725   0.902E+00    0.778E-01
DAV:   6    -0.599306872049E+03   -0.58628E-02   -0.85152E-02 11805   0.225E+00    0.271E+00
DAV:   7    -0.599308687137E+03   -0.18151E-02   -0.19051E-02 11745   0.931E-01    0.293E+00
DAV:   8    -0.599309015932E+03   -0.32880E-03   -0.45161E-03 11910   0.188E+00    0.290E+00
DAV:   9    -0.599314769249E+03   -0.57533E-02   -0.16781E-02 10005   0.455E+00    0.422E+00
DAV:  10    -0.599337021769E+03   -0.22253E-01   -0.48283E-02 10515   0.614E+00    0.753E+00
DAV:  11    -0.599316906021E+03    0.20116E-01   -0.37061E-02  9555   0.593E+00    0.485E+00
DAV:  12    -0.599348749392E+03   -0.31843E-01   -0.44127E-01  9570   0.225E+01    0.752E+00
DAV:  13    -0.599326636761E+03    0.22113E-01   -0.97553E-02 10470   0.636E+00    0.454E+00
DAV:  14    -0.599319558882E+03    0.70779E-02   -0.11319E-02 11100   0.269E+00    0.504E+00
DAV:  15    -0.599319722052E+03   -0.16317E-03   -0.67723E-03 10110   0.542E-01    0.488E+00
DAV:  16    -0.599320564735E+03   -0.84268E-03   -0.62392E-04  7965   0.506E-01    0.507E+00
DAV:  17    -0.599316607608E+03    0.39571E-02   -0.16062E-03  8985   0.134E+00    0.432E+00
DAV:  18    -0.599310408185E+03    0.61994E-02   -0.87989E-03 10080   0.283E+00    0.200E+00
DAV:  19    -0.599308507089E+03    0.19011E-02   -0.10885E-02 12525   0.232E+00    0.202E-01
DAV:  20    -0.599308660883E+03   -0.15379E-03   -0.32481E-03 10680   0.474E-01    0.286E-01
DAV:  21    -0.599308721101E+03   -0.60218E-04   -0.37242E-04  7275   0.228E-01    0.320E-01
DAV:  22    -0.599308619259E+03    0.10184E-03   -0.29212E-04  7890   0.699E-01    0.358E-01
DAV:  23    -0.599308615237E+03    0.40218E-05   -0.26283E-04  9810   0.549E-01    0.133E-01
DAV:  24    -0.599308636022E+03   -0.20785E-04   -0.19989E-04  6915   0.224E-01    0.364E-02
DAV:  25    -0.599308636811E+03   -0.78873E-06   -0.10185E-05  3990   0.961E-02
   1 F= -.59930864E+03 E0= -.59930864E+03  d E =-.242722E-19
```

This is critic2's table, with the atoms in order of atomic number. Volumes are in bohr³, each of 0.14818 Å³. The last column has the valence electrons in each basin, and the columns cp, ncp and mult, which label the sites, aren't used. Nor are Pop and Lap, the sums of the whole density and its Laplacian, which the cusps spoil.

```
* Integrated atomic properties
# Integrable properties 1 to 4
# Id   cp   ncp   Name  Z   mult     Volume            Pop             Lap          electrons
  1    1    1      H    1   --   6.06985932E+01  1.02139432E+00  2.27053481E-01  1.02141382E+00
  2    2    2      H    1   --   6.77114518E+01  1.01039267E+00  5.27198211E-02  1.01036290E+00
  3    3    3      H    1   --   6.13034177E+01  1.01854041E+00 -6.42704436E-01  1.01850104E+00
  4    4    4      H    1   --   5.57807636E+01  1.01612851E+00  3.11831151E-01  1.01610538E+00
  5    5    5      H    1   --   7.10099632E+01  9.98176783E-01 -6.63042614E-02  9.98128475E-01
  6    6    6      H    1   --   6.26097104E+01  1.01503095E+00 -7.27650154E-01  1.01499386E+00
  7    7    7      H    1   --   7.85983313E+01  1.45412549E+00  7.00009720E-01  1.45314663E+00
  8    8    8      H    1   --   7.48903008E+01  1.47281580E+00  1.74128920E-01  1.47169716E+00
  9    9    9      H    1   --   9.94796757E+01  1.46758908E+00 -3.26706993E-01  1.46692104E+00
  10   10   10     H    1   --   7.62602063E+01  1.44975360E+00 -5.51728532E-03  1.44869075E+00
  11   11   11     H    1   --   7.58391937E+01  1.47558501E+00 -5.43748783E-01  1.47455462E+00
  12   12   12     H    1   --   9.65114365E+01  1.46726405E+00 -1.25712370E-01  1.46657833E+00
  13   13   13     H    1   --   6.91116595E+01  1.31232480E+00  2.84229362E-02  1.31210794E+00
  14   14   14     H    1   --   8.56904603E+01  1.44698085E+00  4.00321143E-01  1.44590101E+00
  15   15   15     H    1   --   8.25022872E+01  1.47947438E+00  3.00461836E+00  1.47859939E+00
  16   16   16     H    1   --   6.71766263E+01  1.30616913E+00  8.02268923E-02  1.30596336E+00
  17   17   17     H    1   --   8.54832397E+01  1.45056303E+00  4.44796625E-01  1.44954818E+00
  18   18   18     H    1   --   8.01718143E+01  1.47721274E+00  7.76712022E-01  1.47632513E+00
  19   19   19     H    1   --   5.45669943E+01  1.02411741E+00 -2.80329020E-01  1.02414426E+00
  20   20   20     H    1   --   6.44440192E+01  1.00686844E+00 -4.33146330E-01  1.00684089E+00
  21   21   21     H    1   --   6.26228818E+01  1.00733036E+00  1.49163407E-01  1.00728272E+00
  22   22   22     H    1   --   5.67743754E+01  1.01765372E+00 -3.62782796E+00  1.01765525E+00
  23   23   23     H    1   --   6.28021727E+01  1.00390137E+00  3.05648468E-02  1.00383700E+00
  24   24   24     H    1   --   6.34846417E+01  1.02482952E+00  1.57499745E-01  1.02485888E+00
  25   25   25     H    1   --   7.50170257E+01  1.44604452E+00  1.33757764E-01  1.44502526E+00
  26   26   26     H    1   --   7.15849190E+01  1.47494953E+00 -1.97060888E+00  1.47380107E+00
  27   27   27     H    1   --   9.38886427E+01  1.45874719E+00 -3.65802540E-01  1.45797421E+00
  28   28   28     H    1   --   7.87530884E+01  1.45397932E+00  1.45147328E+00  1.45301407E+00
  29   29   29     H    1   --   7.17368776E+01  1.47384388E+00 -3.97971901E+00  1.47266353E+00
  30   30   30     H    1   --   8.86638185E+01  1.46253738E+00 -3.05630239E-01  1.46161839E+00
  31   31   31     H    1   --   6.65560789E+01  1.30104375E+00  5.10180608E-02  1.30084009E+00
  32   32   32     H    1   --   8.22403103E+01  1.45273265E+00 -2.26672478E-02  1.45173373E+00
  33   33   33     H    1   --   8.35594353E+01  1.48197042E+00 -1.59871220E+00  1.48100028E+00
  34   34   34     H    1   --   6.13014531E+01  1.29282822E+00 -1.31017991E-02  1.29254251E+00
  35   35   35     H    1   --   8.52983614E+01  1.44964090E+00  2.58917458E-01  1.44868629E+00
  36   36   36     H    1   --   8.20185604E+01  1.48307361E+00  3.44217972E-01  1.48211863E+00
  37   37   37     Zn   30  --   1.08885594E+02  2.85579386E+01 -9.99990194E-01  1.14234884E+01
  38   38   38     Zn   30  --   1.12096869E+02  3.10715987E+01  3.12849228E+00  1.14153729E+01
  39   39   39     Zn   30  --   1.09903487E+02  2.87736789E+01  8.42755438E-01  1.15100254E+01
  40   40   40     Zn   30  --   1.08990353E+02  2.84576974E+01 -4.29284463E-02  1.14182488E+01
  41   41   41     Zn   30  --   1.08062431E+02  2.86121556E+01  9.97550132E-01  1.15083589E+01
  42   42   42     Zn   30  --   1.11843840E+02  2.86882340E+01  1.19575366E+00  1.14164922E+01
  43   43   43     Zn   30  --   1.07921934E+02  2.86835760E+01 -5.03406530E-01  1.14164379E+01
  44   44   44     Zn   30  --   1.11205640E+02  2.86331096E+01 -7.29573064E-01  1.14215775E+01
  45   45   45     Zn   30  --   1.06875634E+02  3.01094622E+01  2.16725952E+00  1.15035558E+01
  46   46   46     Zn   30  --   1.07340883E+02  2.85565189E+01 -7.42379164E-01  1.14195030E+01
  47   47   47     Zn   30  --   1.08555372E+02  2.91755027E+01  2.31406265E+00  1.15062149E+01
  48   48   48     Zn   30  --   1.14517644E+02  3.06705409E+01  4.46611870E-01  1.14247910E+01
  49   49   49     Rb   37  --   1.98677852E+02  3.49177413E+01  5.46317371E-01  8.16291466E+00
  50   50   50     Rb   37  --   1.96791987E+02  3.49028355E+01 -8.39718581E-01  8.16324636E+00
  51   51   51     Rb   37  --   1.97293688E+02  3.76565264E+01  1.56906925E+00  8.17176366E+00
  52   52   52     Rb   37  --   1.96273413E+02  3.83358815E+01  2.99012167E+00  8.16376203E+00
  53   53   53     Cs   55  --   2.61892654E+02  5.98037172E+01 -3.83311991E+00  8.18772844E+00
  54   54   54     Cs   55  --   2.58725957E+02  5.25176092E+01 -5.94297276E-01  8.18251993E+00
  55   55   55     Cs   55  --   2.58996188E+02  5.24761960E+01  8.57607754E-01  8.18762447E+00
  56   56   56     Cs   55  --   2.57530249E+02  5.26918258E+01  2.88267752E+00  8.18657300E+00
  57   57   57     Au   79  --   1.82653367E+02  7.82245804E+01 -8.71330248E-01  1.96453603E+01
  58   58   58     Au   79  --   1.84159357E+02  7.67790855E+01  2.38660667E-01  1.96452904E+01
  59   59   59     Au   79  --   1.88167600E+02  7.62683646E+01 -1.14399133E+00  1.96422890E+01
  60   60   60     Au   79  --   1.82233452E+02  7.57980338E+01 -3.61776913E+00  1.96416855E+01
------------------------------------------------------------------------------------------------
  Sum                            6.53573823E+03  1.06701802E+03 -2.54658516E-11  3.28000001E+02
```

critic2 took 19.0 s, reading the grids included, with 16 threads (AMD EPYC).

The basins hold 328.000 of the cell's 328 valence electrons, and fill 968.50 of its 968.50 Å³. An atom's charge is the valence count that the calculation gives it, less the electrons N in its basin. Its radius is that of a sphere of the basin's volume.

| Site | Atoms | Fractional position | Valence | N | Charge (e) | Volume (Å³) | Radius (Å) |
| --- | --- | --- | --- | --- | --- | --- | --- |
| Cs1 | 1 | 0.116 0.156 0.869 | 9 | 8.188 | +0.812 | 38.81 | 2.10 |
| Cs2 | 1 | 0.977 0.326 0.538 | 9 | 8.182 | +0.818 | 38.34 | 2.09 |
| Cs3 | 1 | 0.120 0.648 0.378 | 9 | 8.188 | +0.812 | 38.38 | 2.09 |
| Cs4 | 1 | 0.587 0.552 0.234 | 9 | 8.187 | +0.813 | 38.16 | 2.09 |
| Rb1 | 1 | 0.590 0.049 0.732 | 9 | 8.163 | +0.837 | 29.44 | 1.92 |
| Rb2 | 1 | 0.514 0.433 0.679 | 9 | 8.163 | +0.837 | 29.16 | 1.91 |
| Rb3 | 1 | 0.005 0.845 0.053 | 9 | 8.172 | +0.828 | 29.24 | 1.91 |
| Rb4 | 1 | 0.512 0.929 0.173 | 9 | 8.164 | +0.836 | 29.08 | 1.91 |
| Zn1 | 1 | 0.835 0.119 0.062 | 12 | 11.424 | +0.576 | 16.14 | 1.57 |
| Zn2 | 1 | 0.799 0.349 0.056 | 12 | 11.415 | +0.585 | 16.61 | 1.58 |
| Zn3 | 1 | 0.921 0.402 0.885 | 12 | 11.510 | +0.490 | 16.29 | 1.57 |
| Zn4 | 1 | 0.268 0.854 0.841 | 12 | 11.418 | +0.582 | 16.15 | 1.57 |
| Zn5 | 1 | 0.180 0.087 0.530 | 12 | 11.508 | +0.492 | 16.01 | 1.56 |
| Zn6 | 1 | 0.303 0.125 0.359 | 12 | 11.416 | +0.584 | 16.57 | 1.58 |
| Zn7 | 1 | 0.830 0.643 0.584 | 12 | 11.416 | +0.584 | 15.99 | 1.56 |
| Zn8 | 1 | 0.808 0.874 0.546 | 12 | 11.422 | +0.578 | 16.48 | 1.58 |
| Zn9 | 1 | 0.931 0.899 0.374 | 12 | 11.504 | +0.496 | 15.84 | 1.56 |
| Zn10 | 1 | 0.270 0.356 0.346 | 12 | 11.419 | +0.581 | 15.91 | 1.56 |
| Zn11 | 1 | 0.172 0.587 0.037 | 12 | 11.506 | +0.494 | 16.09 | 1.57 |
| Zn12 | 1 | 0.289 0.618 0.859 | 12 | 11.425 | +0.575 | 16.97 | 1.59 |
| H1 | 1 | 0.686 0.616 0.968 | 1 | 1.021 | -0.021 | 8.99 | 1.29 |
| H2 | 1 | 0.485 0.341 0.946 | 1 | 1.010 | -0.010 | 10.03 | 1.34 |
| H3 | 1 | 0.541 0.229 0.239 | 1 | 1.018 | -0.018 | 9.08 | 1.29 |
| H4 | 1 | 0.435 0.381 0.924 | 1 | 1.016 | -0.016 | 8.27 | 1.25 |
| H5 | 1 | 0.645 0.665 0.952 | 1 | 0.998 | +0.002 | 10.52 | 1.36 |
| H6 | 1 | 0.599 0.245 0.206 | 1 | 1.015 | -0.015 | 9.28 | 1.30 |
| H7 | 1 | 0.681 0.168 0.024 | 1 | 1.453 | -0.453 | 11.65 | 1.41 |
| H8 | 1 | 0.743 0.384 0.901 | 1 | 1.472 | -0.472 | 11.10 | 1.38 |
| H9 | 1 | 0.812 0.997 0.944 | 1 | 1.467 | -0.467 | 14.74 | 1.52 |
| H10 | 1 | 0.422 0.303 0.380 | 1 | 1.449 | -0.449 | 11.30 | 1.39 |
| H11 | 1 | 0.358 0.102 0.519 | 1 | 1.475 | -0.475 | 11.24 | 1.39 |
| H12 | 1 | 0.301 0.979 0.960 | 1 | 1.467 | -0.467 | 14.30 | 1.51 |
| H13 | 1 | 0.829 0.598 0.744 | 1 | 1.312 | -0.312 | 10.24 | 1.35 |
| H14 | 1 | 0.796 0.448 0.175 | 1 | 1.446 | -0.446 | 12.70 | 1.45 |
| H15 | 1 | 0.869 0.274 0.759 | 1 | 1.479 | -0.479 | 12.23 | 1.43 |
| H16 | 1 | 0.273 0.916 0.689 | 1 | 1.306 | -0.306 | 9.95 | 1.33 |
| H17 | 1 | 0.298 0.503 0.757 | 1 | 1.450 | -0.450 | 12.67 | 1.45 |
| H18 | 1 | 0.228 0.219 0.650 | 1 | 1.476 | -0.476 | 11.88 | 1.42 |
| H19 | 1 | 0.662 0.101 0.477 | 1 | 1.024 | -0.024 | 8.09 | 1.25 |
| H20 | 1 | 0.483 0.835 0.451 | 1 | 1.007 | -0.007 | 9.55 | 1.32 |
| H21 | 1 | 0.506 0.733 0.711 | 1 | 1.007 | -0.007 | 9.28 | 1.30 |
| H22 | 1 | 0.435 0.877 0.429 | 1 | 1.018 | -0.018 | 8.41 | 1.26 |
| H23 | 1 | 0.615 0.144 0.453 | 1 | 1.004 | -0.004 | 9.31 | 1.30 |
| H24 | 1 | 0.558 0.742 0.674 | 1 | 1.025 | -0.025 | 9.41 | 1.31 |
| H25 | 1 | 0.683 0.703 0.538 | 1 | 1.445 | -0.445 | 11.12 | 1.38 |
| H26 | 1 | 0.751 0.880 0.381 | 1 | 1.474 | -0.474 | 10.61 | 1.36 |
| H27 | 1 | 0.792 0.505 0.475 | 1 | 1.458 | -0.458 | 13.91 | 1.49 |
| H28 | 1 | 0.414 0.794 0.879 | 1 | 1.453 | -0.453 | 11.67 | 1.41 |
| H29 | 1 | 0.346 0.601 0.021 | 1 | 1.473 | -0.473 | 10.63 | 1.36 |
| H30 | 1 | 0.301 0.476 0.469 | 1 | 1.462 | -0.462 | 13.14 | 1.46 |
| H31 | 1 | 0.832 0.052 0.212 | 1 | 1.301 | -0.301 | 9.86 | 1.33 |
| H32 | 1 | 0.803 0.999 0.639 | 1 | 1.452 | -0.452 | 12.19 | 1.43 |
| H33 | 1 | 0.891 0.767 0.256 | 1 | 1.481 | -0.481 | 12.38 | 1.44 |
| H34 | 1 | 0.269 0.431 0.200 | 1 | 1.292 | -0.292 | 9.08 | 1.29 |
| H35 | 1 | 0.311 0.015 0.251 | 1 | 1.449 | -0.449 | 12.64 | 1.45 |
| H36 | 1 | 0.221 0.722 0.155 | 1 | 1.482 | -0.482 | 12.15 | 1.43 |
| Au1 | 1 | 0.030 0.129 0.288 | 19 | 19.645 | -0.645 | 27.07 | 1.86 |
| Au2 | 1 | 0.075 0.858 0.620 | 19 | 19.645 | -0.645 | 27.29 | 1.87 |
| Au3 | 1 | 0.024 0.635 0.801 | 19 | 19.642 | -0.642 | 27.88 | 1.88 |
| Au4 | 1 | 0.072 0.353 0.122 | 19 | 19.642 | -0.642 | 27.00 | 1.86 |

For an error bar the charges were found again in r²SCAN with lighter settings: 500 eV, a 2×2×2 mesh, a grid of 144×144×150 points and no rVV10.

```
* Integrated atomic properties
# Integrable properties 1 to 4
# Id   cp   ncp   Name  Z   mult     Volume            Pop             Lap          electrons
  1    1    1      H    1   --   6.11315450E+01  1.02707596E+00 -1.22457833E+00  1.02723744E+00
  2    2    2      H    1   --   6.71420655E+01  9.96730093E-01 -8.38815580E-02  9.96599967E-01
  3    3    3      H    1   --   6.11829540E+01  1.01623520E+00  2.15762974E+00  1.01625991E+00
  4    4    4      H    1   --   5.63304229E+01  1.02810193E+00 -2.08215217E+00  1.02830489E+00
  5    5    5      H    1   --   7.10527623E+01  9.92286284E-01 -7.93776557E-02  9.92172919E-01
  6    6    6      H    1   --   6.24430604E+01  1.01516722E+00  2.21755264E+00  1.01523700E+00
  7    7    7      H    1   --   7.85706279E+01  1.45164861E+00  2.13052139E+00  1.45043704E+00
  8    8    8      H    1   --   7.49624661E+01  1.47111457E+00  2.84691859E+00  1.46989195E+00
  9    9    9      H    1   --   9.92596939E+01  1.46604115E+00 -3.88618451E-01  1.46522443E+00
  10   10   10     H    1   --   7.63699318E+01  1.44740386E+00  1.26783703E-01  1.44623536E+00
  11   11   11     H    1   --   7.57791499E+01  1.47323120E+00 -6.11593623E-01  1.47223673E+00
  12   12   12     H    1   --   9.64013833E+01  1.46579758E+00 -3.66348893E-02  1.46497207E+00
  13   13   13     H    1   --   6.89113797E+01  1.31137651E+00 -2.17016436E-01  1.31101929E+00
  14   14   14     H    1   --   8.54999097E+01  1.44517910E+00 -3.25562151E-01  1.44395864E+00
  15   15   15     H    1   --   8.22098518E+01  1.47695254E+00  2.44333008E+00  1.47618387E+00
  16   16   16     H    1   --   6.69820376E+01  1.30490391E+00  4.22310921E-01  1.30477211E+00
  17   17   17     H    1   --   8.54054166E+01  1.44914078E+00 -1.55956309E+00  1.44799592E+00
  18   18   18     H    1   --   7.98902549E+01  1.47466846E+00 -1.17342802E-01  1.47385773E+00
  19   19   19     H    1   --   5.43410347E+01  1.01960477E+00  6.06280907E+00  1.01974842E+00
  20   20   20     H    1   --   6.40568681E+01  9.97929860E-01  1.16595123E+00  9.97869510E-01
  21   21   21     H    1   --   6.30552799E+01  1.01747775E+00  6.45558129E-02  1.01756929E+00
  22   22   22     H    1   --   5.70876196E+01  1.02499964E+00  6.18959489E+00  1.02514026E+00
  23   23   23     H    1   --   6.29713210E+01  1.00691738E+00  2.16176298E-01  1.00686135E+00
  24   24   24     H    1   --   6.29820610E+01  1.01347788E+00 -3.79605205E-01  1.01349243E+00
  25   25   25     H    1   --   7.49797597E+01  1.44341422E+00  2.71363611E-02  1.44208682E+00
  26   26   26     H    1   --   7.14681451E+01  1.47225307E+00 -2.81622722E+00  1.47112514E+00
  27   27   27     H    1   --   9.36755091E+01  1.45708514E+00  8.70668965E-02  1.45619589E+00
  28   28   28     H    1   --   7.86273667E+01  1.45123313E+00 -1.94212872E+00  1.45012371E+00
  29   29   29     H    1   --   7.15862161E+01  1.47104798E+00  1.10088631E+00  1.46999025E+00
  30   30   30     H    1   --   8.85257159E+01  1.46073372E+00 -3.22517872E-01  1.45979511E+00
  31   31   31     H    1   --   6.64239229E+01  1.29998133E+00  8.70960041E-01  1.29981652E+00
  32   32   32     H    1   --   8.21405394E+01  1.45149757E+00 -2.38497439E+00  1.45030678E+00
  33   33   33     H    1   --   8.32054159E+01  1.47920273E+00  1.37601999E+00  1.47836666E+00
  34   34   34     H    1   --   6.11374624E+01  1.29181341E+00 -1.42244210E-01  1.29167081E+00
  35   35   35     H    1   --   8.52414707E+01  1.44854623E+00 -2.65160149E-01  1.44741569E+00
  36   36   36     H    1   --   8.17477703E+01  1.48053951E+00 -3.65089974E-01  1.47975720E+00
  37   37   37     Zn   30  --   1.08963088E+02  3.10821114E+01 -5.09530706E+00  1.14274142E+01
  38   38   38     Zn   30  --   1.12442912E+02  2.87319418E+01  5.33375995E+00  1.14208897E+01
  39   39   39     Zn   30  --   1.09921249E+02  2.90400846E+01 -1.15414892E+00  1.15098599E+01
  40   40   40     Zn   30  --   1.09067160E+02  2.90267057E+01  1.43582921E-01  1.14223898E+01
  41   41   41     Zn   30  --   1.08114870E+02  2.80987698E+01  1.98257579E+00  1.15085569E+01
  42   42   42     Zn   30  --   1.12220669E+02  3.00049316E+01  2.51536392E+00  1.14219592E+01
  43   43   43     Zn   30  --   1.07987704E+02  2.81132676E+01  9.42346641E-03  1.14208016E+01
  44   44   44     Zn   30  --   1.11565324E+02  2.86212373E+01  9.10686090E-01  1.14266445E+01
  45   45   45     Zn   30  --   1.06937286E+02  2.94701144E+01  3.85467054E+00  1.15040178E+01
  46   46   46     Zn   30  --   1.07433688E+02  3.07028506E+01  1.43139905E+00  1.14237486E+01
  47   47   47     Zn   30  --   1.08608863E+02  2.82584656E+01  7.28664142E-01  1.15065636E+01
  48   48   48     Zn   30  --   1.14854315E+02  2.91260699E+01  3.06899276E+00  1.14299772E+01
  49   49   49     Rb   37  --   1.98767710E+02  4.15651975E+01 -4.37284397E+00  8.16125676E+00
  50   50   50     Rb   37  --   1.96820982E+02  3.61999144E+01  3.49030532E+00  8.16152847E+00
  51   51   51     Rb   37  --   1.97451529E+02  3.82391126E+01 -2.15258358E+00  8.16999464E+00
  52   52   52     Rb   37  --   1.96281336E+02  4.11229309E+01 -8.16773552E+00  8.16192285E+00
  53   53   53     Cs   55  --   2.61939210E+02  5.18024667E+01 -1.58804440E+00  8.18572723E+00
  54   54   54     Cs   55  --   2.58793593E+02  5.58654462E+01 -5.18989313E+00  8.18061681E+00
  55   55   55     Cs   55  --   2.59191274E+02  5.22206096E+01 -2.22976748E-01  8.18618597E+00
  56   56   56     Cs   55  --   2.57559408E+02  5.23197409E+01 -4.36011735E+00  8.18508711E+00
  57   57   57     Au   79  --   1.82847405E+02  7.52334065E+01 -7.65195821E-01  1.96527552E+01
  58   58   58     Au   79  --   1.84410456E+02  7.86349270E+01 -3.31684176E+00  1.96529032E+01
  59   59   59     Au   79  --   1.88374351E+02  7.51526205E+01 -1.02507191E+00  1.96499392E+01
  60   60   60     Au   79  --   1.82405459E+02  7.49388943E+01 -2.20598838E-01  1.96493306E+01
------------------------------------------------------------------------------------------------
  Sum                            6.53573823E+03  1.07017263E+03 -4.88881158E-12  3.28000000E+02
```

critic2 took 8.0 s, reading the grids included, with 16 threads (Intel(R) Xeon(R) Processor).

Then they were found with those settings in the hybrid HSE06.

```
       N       E                     dE             d eps       ncg     rms          rms(c)
DAV:   1    -0.189699020158E+03   -0.18970E+03   -0.46540E+00  5205   0.456E+01    0.208E+01
DAV:   2    -0.189898199224E+03   -0.19918E+00   -0.21942E+00  5160   0.819E+00    0.237E+01
DAV:   3    -0.189886349366E+03    0.11850E-01   -0.14213E-01  5295   0.480E+00    0.183E+01
DAV:   4    -0.189885942219E+03    0.40715E-03   -0.38250E-02  5205   0.208E+00    0.141E+01
DAV:   5    -0.189886326730E+03   -0.38451E-03   -0.61499E-03  4230   0.590E-01    0.107E+01
DAV:   6    -0.189886268654E+03    0.58076E-04   -0.14668E-03  2535   0.233E-01    0.809E+00
DAV:   7    -0.189886208824E+03    0.59830E-04   -0.59113E-04  2160   0.160E-01    0.612E+00
DAV:   8    -0.189886195975E+03    0.12849E-04   -0.47626E-04  1965   0.192E-01    0.462E+00
DAV:   9    -0.189886202143E+03   -0.61682E-05   -0.41591E-04  1920   0.188E-01    0.351E+00
DAV:  10    -0.189886225604E+03   -0.23461E-04   -0.37472E-04  1920   0.177E-01    0.266E+00
DAV:  11    -0.189886249937E+03   -0.24333E-04   -0.29138E-04  1920   0.181E-01    0.203E+00
DAV:  12    -0.189886274239E+03   -0.24303E-04   -0.24334E-04  1920   0.152E-01    0.155E+00
DAV:  13    -0.189886295411E+03   -0.21172E-04   -0.19210E-04  1920   0.150E-01    0.118E+00
DAV:  14    -0.189886312502E+03   -0.17091E-04   -0.14945E-04  1920   0.130E-01
   1 F= -.18988631E+03 E0= -.18988631E+03  d E =-.483693E-84
```

```
* Integrated atomic properties
# Integrable properties 1 to 4
# Id   cp   ncp   Name  Z   mult     Volume            Pop             Lap          electrons
  1    1    1      H    1   --   6.10733608E+01  1.02542082E+00 -1.26902141E+00  1.02560806E+00
  2    2    2      H    1   --   6.73759068E+01  9.97233709E-01 -1.06115214E-01  9.97280234E-01
  3    3    3      H    1   --   6.12699975E+01  1.01604117E+00  2.12856629E+00  1.01606961E+00
  4    4    4      H    1   --   5.62695740E+01  1.02611043E+00 -2.07462995E+00  1.02626082E+00
  5    5    5      H    1   --   7.13276257E+01  9.93079381E-01 -1.41895488E-01  9.93175996E-01
  6    6    6      H    1   --   6.24843415E+01  1.01438545E+00  2.14886888E+00  1.01447083E+00
  7    7    7      H    1   --   7.89520838E+01  1.45366000E+00  2.09410050E+00  1.45265112E+00
  8    8    8      H    1   --   7.52738751E+01  1.47331457E+00  2.78133971E+00  1.47222431E+00
  9    9    9      H    1   --   9.99377416E+01  1.47157945E+00 -3.59289855E-01  1.47063336E+00
  10   10   10     H    1   --   7.67312908E+01  1.44935526E+00  3.14339117E-02  1.44829589E+00
  11   11   11     H    1   --   7.60311064E+01  1.47513608E+00 -6.82249919E-01  1.47406550E+00
  12   12   12     H    1   --   9.70627141E+01  1.47129722E+00  5.44579904E-02  1.47030913E+00
  13   13   13     H    1   --   6.90973896E+01  1.30998905E+00 -2.17185796E-01  1.30961469E+00
  14   14   14     H    1   --   8.62158997E+01  1.45033184E+00 -3.26481582E-01  1.44924126E+00
  15   15   15     H    1   --   8.27333780E+01  1.48165318E+00  2.30505156E+00  1.48060494E+00
  16   16   16     H    1   --   6.72072774E+01  1.30368215E+00  4.47543649E-01  1.30328812E+00
  17   17   17     H    1   --   8.60994211E+01  1.45466294E+00 -1.40690180E+00  1.45361266E+00
  18   18   18     H    1   --   8.03847287E+01  1.47912572E+00 -1.56119076E-01  1.47806030E+00
  19   19   19     H    1   --   5.42618369E+01  1.01796413E+00  6.14690271E+00  1.01806847E+00
  20   20   20     H    1   --   6.42708733E+01  9.99101027E-01  1.19188367E+00  9.99185766E-01
  21   21   21     H    1   --   6.30635068E+01  1.01650149E+00 -5.34640941E-02  1.01665727E+00
  22   22   22     H    1   --   5.69834149E+01  1.02250827E+00  6.21832862E+00  1.02265453E+00
  23   23   23     H    1   --   6.31073005E+01  1.00717873E+00  2.41866279E-01  1.00724594E+00
  24   24   24     H    1   --   6.30358015E+01  1.01338717E+00 -4.79121631E-01  1.01350698E+00
  25   25   25     H    1   --   7.54392239E+01  1.44585556E+00  5.33300040E-02  1.44480652E+00
  26   26   26     H    1   --   7.17515340E+01  1.47397324E+00 -2.96896947E+00  1.47285999E+00
  27   27   27     H    1   --   9.44210038E+01  1.46310686E+00  1.10023081E-02  1.46207768E+00
  28   28   28     H    1   --   7.90405008E+01  1.45352220E+00 -2.00204074E+00  1.45253881E+00
  29   29   29     H    1   --   7.19451485E+01  1.47311048E+00  8.12052459E-01  1.47199080E+00
  30   30   30     H    1   --   8.91969811E+01  1.46639761E+00 -3.32465154E-01  1.46534547E+00
  31   31   31     H    1   --   6.66202065E+01  1.29838081E+00  8.57975604E-01  1.29800686E+00
  32   32   32     H    1   --   8.27721608E+01  1.45651519E+00 -1.90257308E+00  1.45542121E+00
  33   33   33     H    1   --   8.36605464E+01  1.48328137E+00  1.07952942E+00  1.48223218E+00
  34   34   34     H    1   --   6.14434063E+01  1.29088720E+00 -1.15912613E-01  1.29045612E+00
  35   35   35     H    1   --   8.58316420E+01  1.45352506E+00 -1.08676913E-01  1.45245488E+00
  36   36   36     H    1   --   8.21999362E+01  1.48478731E+00 -4.69971974E-01  1.48373161E+00
  37   37   37     Zn   30  --   1.07661211E+02  3.10687198E+01 -5.04878996E+00  1.14140779E+01
  38   38   38     Zn   30  --   1.11104875E+02  2.87197359E+01  5.19737655E+00  1.14073081E+01
  39   39   39     Zn   30  --   1.08895072E+02  2.90257045E+01 -1.19110655E+00  1.14953974E+01
  40   40   40     Zn   30  --   1.07830199E+02  2.90146559E+01  8.25336606E-02  1.14103600E+01
  41   41   41     Zn   30  --   1.07136429E+02  2.80844893E+01  1.68500650E+00  1.14941574E+01
  42   42   42     Zn   30  --   1.10896804E+02  2.99921116E+01  2.89244743E+00  1.14085010E+01
  43   43   43     Zn   30  --   1.06878427E+02  2.81023683E+01 -4.62465259E-04  1.14091587E+01
  44   44   44     Zn   30  --   1.10264029E+02  2.86090779E+01  9.96931300E-01  1.14133445E+01
  45   45   45     Zn   30  --   1.06003114E+02  2.94562791E+01  3.89299616E+00  1.14899175E+01
  46   46   46     Zn   30  --   1.06219572E+02  3.06901647E+01  1.36301999E+00  1.14105561E+01
  47   47   47     Zn   30  --   1.07573004E+02  2.82442551E+01  8.72615906E-01  1.14924062E+01
  48   48   48     Zn   30  --   1.13417460E+02  2.91123112E+01  3.44426587E+00  1.14151346E+01
  49   49   49     Rb   37  --   1.98955509E+02  4.15693902E+01 -4.71783745E+00  8.16570699E+00
  50   50   50     Rb   37  --   1.97009066E+02  3.62040269E+01  3.41239818E+00  8.16598248E+00
  51   51   51     Rb   37  --   1.97681730E+02  3.82431876E+01 -2.13990026E+00  8.17404724E+00
  52   52   52     Rb   37  --   1.96468426E+02  4.11271101E+01 -8.01325473E+00  8.16634482E+00
  53   53   53     Cs   55  --   2.61491289E+02  5.18047715E+01 -1.41522942E+00  8.18809469E+00
  54   54   54     Cs   55  --   2.58318370E+02  5.58676144E+01 -4.69850584E+00  8.18266641E+00
  55   55   55     Cs   55  --   2.58704814E+02  5.22228603E+01  3.83790707E-02  8.18849192E+00
  56   56   56     Cs   55  --   2.56983655E+02  5.23222208E+01 -4.17285357E+00  8.18816737E+00
  57   57   57     Au   79  --   1.83694596E+02  7.52498214E+01 -1.06090167E+00  1.96703549E+01
  58   58   58     Au   79  --   1.85398198E+02  7.86511547E+01 -3.34795481E+00  1.96706930E+01
  59   59   59     Au   79  --   1.89189710E+02  7.51674800E+01 -1.28960370E+00  1.96659550E+01
  60   60   60     Au   79  --   1.83389937E+02  7.49569733E+01 -2.12718028E-01  1.96684682E+01
------------------------------------------------------------------------------------------------
  Sum                            6.53573823E+03  1.07017253E+03 -1.98674410E-11  3.28000000E+02
```

The error bar is the root of the sum of the squares of the two changes in each element's mean. It covers the settings and the choice between these two functionals, and not the choice of how to divide space.

| Element | First run (e) | Lighter settings (e) | HSE06 (e) | ± |
| --- | --- | --- | --- | --- |
| Cs | +0.814 | +0.816 | +0.813 | 0.003 |
| Rb | +0.835 | +0.836 | +0.832 | 0.005 |
| Zn | +0.551 | +0.548 | +0.562 | 0.014 |
| H | -0.295 | -0.294 | -0.296 | 0.002 |
| Au | -0.644 | -0.651 | -0.669 | 0.019 |

Hirshfeld's rule divides space otherwise. It shares the density at each point among the atoms in proportion to their free, neutral densities, and usually gives smaller charges. Here it was applied to the smooth valence density of the first run.

```
* Integrated atomic properties
# Integrable properties 1 to 4
# Id   cp   ncp   Name  Z   mult     Volume            Pop             Lap          electrons
  1    1    1      H    1   --   6.08421206E+01  9.97575387E-01 -1.26391835E-02  9.97219578E-01
  2    2    2      H    1   --   6.20469634E+01  9.95773544E-01 -1.93606544E-02  9.95349617E-01
  3    3    3      H    1   --   5.94701139E+01  1.01129687E+00 -4.24448955E-03  1.01087518E+00
  4    4    4      H    1   --   5.77159688E+01  1.00698283E+00  4.70400515E-03  1.00643689E+00
  5    5    5      H    1   --   6.54641041E+01  9.86207105E-01 -3.13991096E-02  9.85942881E-01
  6    6    6      H    1   --   6.02217713E+01  1.01079839E+00  1.29399078E-04  1.01036675E+00
  7    7    7      H    1   --   4.83651067E+01  1.13443592E+00  2.84159109E-01  1.12851251E+00
  8    8    8      H    1   --   4.57290849E+01  1.14346724E+00  2.82110070E-01  1.13739551E+00
  9    9    9      H    1   --   5.91383404E+01  1.17576381E+00  1.83963716E-01  1.17104801E+00
  10   10   10     H    1   --   4.72933606E+01  1.13238839E+00  2.87943277E-01  1.12634253E+00
  11   11   11     H    1   --   4.59393912E+01  1.14497377E+00  2.79495654E-01  1.13894587E+00
  12   12   12     H    1   --   5.80944397E+01  1.17879692E+00  1.88046236E-01  1.17398750E+00
  13   13   13     H    1   --   4.55805764E+01  1.12525663E+00  4.70775573E-01  1.11942057E+00
  14   14   14     H    1   --   5.37617326E+01  1.17236713E+00  2.31454476E-01  1.16692357E+00
  15   15   15     H    1   --   5.17527025E+01  1.18956166E+00  1.90074954E-01  1.18443796E+00
  16   16   16     H    1   --   4.47159245E+01  1.12277329E+00  4.78684611E-01  1.11686772E+00
  17   17   17     H    1   --   5.37250312E+01  1.16733444E+00  2.15671989E-01  1.16219034E+00
  18   18   18     H    1   --   5.12020196E+01  1.18928373E+00  1.96175875E-01  1.18410463E+00
  19   19   19     H    1   --   5.54274113E+01  1.00766776E+00  5.30664719E-03  1.00717830E+00
  20   20   20     H    1   --   5.99052615E+01  9.92801595E-01 -2.23858431E-02  9.92455115E-01
  21   21   21     H    1   --   6.11801974E+01  1.00726268E+00 -5.44807159E-03  1.00695307E+00
  22   22   22     H    1   --   5.73878159E+01  1.00195173E+00 -5.38586463E-03  1.00151235E+00
  23   23   23     H    1   --   5.86321498E+01  9.96568717E-01 -1.98237357E-02  9.96192716E-01
  24   24   24     H    1   --   6.10879788E+01  1.00767741E+00 -8.90093173E-03  1.00737645E+00
  25   25   25     H    1   --   4.66249897E+01  1.12987709E+00  2.85221923E-01  1.12384373E+00
  26   26   26     H    1   --   4.47246968E+01  1.14890587E+00  2.90418456E-01  1.14268851E+00
  27   27   27     H    1   --   5.73665658E+01  1.17828608E+00  1.92735936E-01  1.17329348E+00
  28   28   28     H    1   --   4.81483333E+01  1.13284652E+00  2.79210676E-01  1.12694981E+00
  29   29   29     H    1   --   4.47797690E+01  1.15029306E+00  3.06193149E-01  1.14391267E+00
  30   30   30     H    1   --   5.53565613E+01  1.17895723E+00  2.05609406E-01  1.17381237E+00
  31   31   31     H    1   --   4.42061090E+01  1.11977066E+00  4.78327423E-01  1.11388923E+00
  32   32   32     H    1   --   5.23655158E+01  1.16945738E+00  2.15194263E-01  1.16426747E+00
  33   33   33     H    1   --   5.26155642E+01  1.19050691E+00  1.91339543E-01  1.18529542E+00
  34   34   34     H    1   --   4.25446588E+01  1.12341947E+00  5.03689947E-01  1.11711530E+00
  35   35   35     H    1   --   5.31867187E+01  1.16690313E+00  2.22526394E-01  1.16177244E+00
  36   36   36     H    1   --   5.17775240E+01  1.18827293E+00  1.90408913E-01  1.18315675E+00
  37   37   37     Zn   30  --   1.34981194E+02  2.90296334E+01 -6.25035946E-01  1.19047231E+01
  38   38   38     Zn   30  --   1.36229299E+02  3.15154385E+01 -8.65783897E-01  1.18692839E+01
  39   39   39     Zn   30  --   1.30716190E+02  2.91782868E+01 -4.23651051E-01  1.19218567E+01
  40   40   40     Zn   30  --   1.35538860E+02  2.89333411E+01 -6.25630165E-01  1.19034716E+01
  41   41   41     Zn   30  --   1.29135780E+02  2.90178245E+01 -4.37765302E-01  1.19213744E+01
  42   42   42     Zn   30  --   1.35586308E+02  2.91262798E+01 -8.47251662E-01  1.18647599E+01
  43   43   43     Zn   30  --   1.35108630E+02  2.91631973E+01 -6.26018334E-01  1.19054298E+01
  44   44   44     Zn   30  --   1.34853620E+02  2.90758055E+01 -8.44056833E-01  1.18743484E+01
  45   45   45     Zn   30  --   1.28324762E+02  3.05200242E+01 -4.50777390E-01  1.19214333E+01
  46   46   46     Zn   30  --   1.33394331E+02  2.90339730E+01 -6.39854749E-01  1.19063990E+01
  47   47   47     Zn   30  --   1.29346429E+02  2.95846474E+01 -4.53616127E-01  1.19228725E+01
  48   48   48     Zn   30  --   1.37864560E+02  3.11100197E+01 -8.55225068E-01  1.18742741E+01
  49   49   49     Rb   37  --   2.78426308E+02  3.54369795E+01  7.69899711E-01  8.68096721E+00
  50   50   50     Rb   37  --   2.75368008E+02  3.54229579E+01  7.64139996E-01  8.68220059E+00
  51   51   51     Rb   37  --   2.73293887E+02  3.82153632E+01  1.00386407E+00  8.72651382E+00
  52   52   52     Rb   37  --   2.74741323E+02  3.88572553E+01  7.61725261E-01  8.68379028E+00
  53   53   53     Cs   55  --   3.27231748E+02  6.03343197E+01  1.11829253E+00  8.71674347E+00
  54   54   54     Cs   55  --   3.23170746E+02  5.30510110E+01  1.09814987E+00  8.71397576E+00
  55   55   55     Cs   55  --   3.23818794E+02  5.30084968E+01  1.11478149E+00  8.71817500E+00
  56   56   56     Cs   55  --   3.29295037E+02  5.31875892E+01  8.68301733E-01  8.68305488E+00
  57   57   57     Au   79  --   1.51531473E+02  7.75629660E+01 -1.59088771E+00  1.89894653E+01
  58   58   58     Au   79  --   1.53017793E+02  7.61233154E+01 -1.58382867E+00  1.89950360E+01
  59   59   59     Au   79  --   1.54632434E+02  7.56083872E+01 -1.57642349E+00  1.89880064E+01
  60   60   60     Au   79  --   1.51754146E+02  7.51444489E+01 -1.58333200E+00  1.89938123E+01
------------------------------------------------------------------------------------------------
  Sum                            6.53573823E+03  1.06701802E+03 -4.00090183E-10  3.28000001E+02
```

critic2 took 46.6 s, reading the grids included, with 16 threads (AMD EPYC).

| Element | Valence | Mean N | Hirshfeld charge (e) | Bader charge (e) |
| --- | --- | --- | --- | --- |
| Cs | 9 | 8.708 | +0.292 | +0.814 |
| Rb | 9 | 8.693 | +0.307 | +0.835 |
| Zn | 12 | 11.899 | +0.101 | +0.551 |
| H | 1 | 1.101 | -0.101 | -0.295 |
| Au | 19 | 18.992 | +0.008 | -0.644 |

The nominal charges are oxidation states that were assumed with the composition, and not calculated, so they need not be this structure's. Against them the mean Bader charges are Cs +0.81 for +1 (81%), Rb +0.83 for +1 (83%), Zn +0.55 for +2 (28%), H -0.30 for -1 (30%) and Au -0.64 for +1 (the opposite sign).

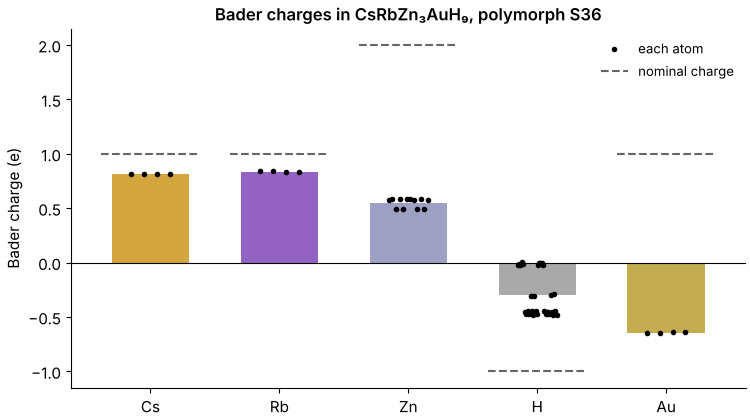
The Bader charge of each atom (dots) and each element's mean (bars), with the assumed nominal charges (dashed).

Neighbours are pairs with no third atom in the sphere that they span, and within 1.2 times either atom's nearest distance, with each distance scaled by the two covalent radii. A contact with under a fifth of the density of the densest one between the same elements is left out, as is one whose line dips twice. Along each pair's straight line the density of all electrons was interpolated, and its least value found. That lies close to the bond critical point of an unbent bond. It is low where closed shells touch, and higher where electrons are shared. Its place divides the distance into two radii.

| Pair | Distance (Å) | In the cell | Least density (e/Å³) | First radius (Å) | Second radius (Å) |
| --- | --- | --- | --- | --- | --- |
| H1–H5 | 0.751 | 1 | 1.814 | 0.38 | 0.38 |
| H19–H23 | 0.751 | 1 | 1.815 | 0.38 | 0.38 |
| H20–H22 | 0.751 | 1 | 1.815 | 0.38 | 0.38 |
| H2–H4 | 0.752 | 1 | 1.812 | 0.38 | 0.38 |
| H21–H24 | 0.752 | 1 | 1.812 | 0.38 | 0.38 |
| H3–H6 | 0.753 | 1 | 1.808 | 0.38 | 0.38 |
| H34–Au4 | 1.738 | 1 | 0.739 | 0.57 | 1.16 |
| H31–Au1 | 1.750 | 1 | 0.721 | 0.58 | 1.17 |
| H16–Au2 | 1.751 | 1 | 0.719 | 0.58 | 1.17 |
| H13–Au3 | 1.752 | 1 | 0.717 | 0.58 | 1.17 |
| Zn2–H14 | 1.572 | 1 | 0.731 | 0.97 | 0.60 |
| Zn6–H35 | 1.574 | 1 | 0.728 | 0.98 | 0.60 |
| Zn8–H32 | 1.577 | 1 | 0.723 | 0.98 | 0.60 |
| Zn12–H17 | 1.577 | 1 | 0.721 | 0.96 | 0.62 |
| Zn10–H30 | 1.591 | 1 | 0.705 | 0.99 | 0.60 |
| Zn7–H27 | 1.595 | 1 | 0.697 | 0.99 | 0.61 |
| Zn1–H9 | 1.599 | 1 | 0.692 | 0.98 | 0.62 |
| Zn4–H12 | 1.599 | 1 | 0.692 | 0.98 | 0.62 |
| Zn5–H18 | 1.602 | 1 | 0.686 | 0.98 | 0.62 |
| Zn3–H15 | 1.605 | 1 | 0.680 | 1.00 | 0.61 |
| Zn9–H33 | 1.605 | 1 | 0.680 | 0.98 | 0.63 |
| Zn11–H36 | 1.605 | 1 | 0.680 | 1.00 | 0.61 |
| Zn2–H8 | 1.702 | 1 | 0.548 | 1.02 | 0.68 |
| Zn6–H11 | 1.708 | 1 | 0.541 | 1.02 | 0.68 |
| Zn8–H26 | 1.708 | 1 | 0.541 | 1.02 | 0.68 |
| Zn12–H29 | 1.708 | 1 | 0.540 | 1.02 | 0.68 |
| Zn4–H28 | 1.727 | 1 | 0.525 | 1.04 | 0.69 |
| Zn1–H7 | 1.731 | 1 | 0.521 | 1.04 | 0.69 |
| Zn7–H25 | 1.731 | 1 | 0.521 | 1.04 | 0.69 |
| Zn10–H10 | 1.732 | 1 | 0.520 | 1.04 | 0.69 |
| Zn8–H25 | 1.752 | 1 | 0.496 | 1.05 | 0.70 |
| Zn6–H10 | 1.754 | 1 | 0.494 | 1.05 | 0.70 |
| Zn2–H7 | 1.763 | 1 | 0.484 | 1.06 | 0.71 |
| Zn12–H28 | 1.767 | 1 | 0.480 | 1.06 | 0.71 |
| Zn11–H29 | 1.772 | 1 | 0.472 | 1.06 | 0.71 |
| Zn9–H26 | 1.787 | 1 | 0.460 | 1.05 | 0.73 |
| Zn5–H11 | 1.789 | 1 | 0.456 | 1.06 | 0.73 |
| Zn3–H8 | 1.797 | 1 | 0.450 | 1.06 | 0.74 |
| Zn4–H16 | 1.826 | 1 | 0.433 | 1.08 | 0.75 |
| Zn7–H13 | 1.829 | 1 | 0.432 | 1.08 | 0.75 |
| Zn10–H34 | 1.829 | 1 | 0.431 | 1.08 | 0.75 |
| Zn1–H31 | 1.836 | 1 | 0.426 | 1.08 | 0.75 |
| Zn10–Au1 | 2.567 | 1 | 0.374 | 1.13 | 1.44 |
| Zn7–Au2 | 2.581 | 1 | 0.364 | 1.16 | 1.42 |
| Zn4–Au3 | 2.585 | 1 | 0.357 | 1.16 | 1.42 |
| Zn1–Au4 | 2.593 | 1 | 0.361 | 1.17 | 1.43 |
| Zn2–Au4 | 2.603 | 1 | 0.361 | 1.15 | 1.46 |
| Zn8–Au2 | 2.613 | 1 | 0.360 | 1.15 | 1.46 |
| Zn12–Au3 | 2.613 | 1 | 0.364 | 1.15 | 1.46 |
| Zn9–Au1 | 2.618 | 1 | 0.343 | 1.15 | 1.47 |
| Zn6–Au1 | 2.623 | 1 | 0.351 | 1.15 | 1.47 |
| Zn3–Au3 | 2.637 | 1 | 0.333 | 1.16 | 1.48 |
| Zn5–Au2 | 2.639 | 1 | 0.331 | 1.16 | 1.48 |
| Zn11–Au4 | 2.639 | 1 | 0.333 | 1.16 | 1.48 |
| Zn11–Au3 | 2.712 | 1 | 0.302 | 1.19 | 1.52 |
| Zn3–Au4 | 2.727 | 1 | 0.300 | 1.20 | 1.53 |
| Zn5–Au1 | 2.732 | 1 | 0.297 | 1.20 | 1.53 |
| Zn9–Au2 | 2.736 | 1 | 0.293 | 1.20 | 1.53 |
| Zn11–Zn3 | 2.497 | 1 | 0.305 | 1.25 | 1.25 |
| Zn5–Zn9 | 2.503 | 1 | 0.303 | 1.25 | 1.25 |
| Cs3–Au2 | 3.463 | 1 | 0.095 | 1.73 | 1.73 |
| Cs1–Au4 | 3.464 | 1 | 0.095 | 1.73 | 1.73 |
| Cs2–Au1 | 3.505 | 1 | 0.088 | 1.75 | 1.75 |
| Cs3–Au4 | 3.682 | 1 | 0.063 | 1.84 | 1.84 |
| Cs1–Au2 | 3.683 | 1 | 0.063 | 1.84 | 1.84 |
| Cs2–Au3 | 3.835 | 1 | 0.048 | 1.92 | 1.92 |
| Rb3–Au3 | 3.398 | 1 | 0.078 | 1.63 | 1.77 |
| Rb3–Au1 | 3.543 | 1 | 0.059 | 1.70 | 1.84 |
| Cs4–H14 | 2.856 | 1 | 0.088 | 1.74 | 1.11 |
| Cs4–H34 | 2.904 | 1 | 0.080 | 1.77 | 1.13 |
| Cs2–H15 | 2.948 | 1 | 0.079 | 1.77 | 1.18 |
| Cs1–H18 | 2.956 | 1 | 0.079 | 1.77 | 1.18 |
| Cs3–H30 | 2.956 | 1 | 0.081 | 1.77 | 1.18 |
| Cs4–H27 | 2.957 | 1 | 0.083 | 1.77 | 1.18 |
| Cs3–H36 | 2.965 | 1 | 0.079 | 1.78 | 1.19 |
| Cs3–H33 | 2.968 | 1 | 0.082 | 1.78 | 1.19 |
| Cs4–H29 | 2.991 | 1 | 0.070 | 1.82 | 1.17 |
| Cs2–H27 | 3.016 | 1 | 0.070 | 1.81 | 1.21 |
| Cs1–H12 | 3.025 | 1 | 0.071 | 1.81 | 1.21 |
| Cs4–H33 | 3.030 | 1 | 0.072 | 1.79 | 1.24 |
| Cs2–H18 | 3.033 | 1 | 0.074 | 1.79 | 1.24 |
| Cs2–H19 | 3.044 | 1 | 0.051 | 1.86 | 1.19 |
| Cs1–H15 | 3.085 | 1 | 0.068 | 1.82 | 1.26 |
| Cs1–H4 | 3.085 | 1 | 0.046 | 1.88 | 1.20 |
| Cs3–H22 | 3.086 | 1 | 0.047 | 1.88 | 1.20 |
| Cs1–H32 | 3.092 | 1 | 0.061 | 1.82 | 1.27 |
| Cs2–H17 | 3.116 | 1 | 0.059 | 1.84 | 1.28 |
| Cs3–H14 | 3.117 | 1 | 0.058 | 1.84 | 1.28 |
| Cs4–H6 | 3.169 | 1 | 0.045 | 1.90 | 1.27 |
| Cs4–H25 | 3.177 | 1 | 0.057 | 1.84 | 1.33 |
| Cs4–H26 | 3.178 | 1 | 0.057 | 1.88 | 1.30 |
| Cs4–H3 | 3.191 | 1 | 0.045 | 1.88 | 1.31 |
| Cs4–H4 | 3.220 | 1 | 0.042 | 1.93 | 1.29 |
| Cs4–H2 | 3.249 | 1 | 0.041 | 1.92 | 1.33 |
| Cs1–H9 | 3.342 | 1 | 0.044 | 1.94 | 1.40 |
| Cs4–H10 | 3.371 | 1 | 0.039 | 1.96 | 1.42 |
| Cs4–H1 | 3.374 | 1 | 0.027 | 2.02 | 1.35 |
| Rb2–H30 | 2.781 | 1 | 0.082 | 1.61 | 1.17 |
| Rb4–H35 | 2.787 | 1 | 0.072 | 1.64 | 1.14 |
| Rb1–H32 | 2.800 | 1 | 0.071 | 1.62 | 1.18 |
| Rb4–H12 | 2.818 | 1 | 0.078 | 1.61 | 1.21 |
| Rb3–H33 | 2.838 | 1 | 0.072 | 1.65 | 1.19 |
| Rb2–H17 | 2.845 | 1 | 0.064 | 1.65 | 1.19 |
| Rb2–H13 | 2.852 | 1 | 0.065 | 1.65 | 1.20 |
| Rb3–H36 | 2.857 | 1 | 0.073 | 1.63 | 1.23 |
| Rb1–H15 | 2.870 | 1 | 0.069 | 1.64 | 1.23 |
| Rb2–H18 | 2.877 | 1 | 0.068 | 1.64 | 1.24 |
| Rb1–H16 | 2.881 | 1 | 0.061 | 1.67 | 1.21 |
| Rb1–H9 | 2.882 | 1 | 0.070 | 1.64 | 1.24 |
| Rb4–H31 | 2.903 | 1 | 0.058 | 1.68 | 1.22 |
| Rb3–H9 | 2.917 | 1 | 0.064 | 1.66 | 1.25 |
| Rb4–H36 | 2.917 | 1 | 0.064 | 1.66 | 1.25 |
| Rb3–H35 | 2.928 | 1 | 0.060 | 1.67 | 1.26 |
| Rb4–H26 | 2.950 | 1 | 0.055 | 1.71 | 1.24 |
| Rb1–H11 | 2.959 | 1 | 0.054 | 1.72 | 1.24 |
| Rb2–H8 | 2.971 | 1 | 0.053 | 1.72 | 1.25 |
| Rb4–H3 | 2.973 | 1 | 0.047 | 1.69 | 1.28 |
| Rb1–H7 | 2.994 | 1 | 0.057 | 1.68 | 1.32 |
| Rb4–H6 | 3.003 | 1 | 0.046 | 1.71 | 1.29 |
| Rb1–H21 | 3.026 | 1 | 0.043 | 1.72 | 1.30 |
| Rb1–H24 | 3.034 | 1 | 0.043 | 1.73 | 1.30 |
| Rb4–H28 | 3.035 | 1 | 0.054 | 1.70 | 1.34 |
| Rb2–H4 | 3.045 | 1 | 0.036 | 1.77 | 1.28 |
| Rb2–H24 | 3.054 | 1 | 0.038 | 1.74 | 1.31 |
| Rb3–H1 | 3.054 | 1 | 0.035 | 1.77 | 1.28 |
| Rb2–H10 | 3.077 | 1 | 0.050 | 1.72 | 1.35 |
| Rb2–H1 | 3.084 | 1 | 0.035 | 1.79 | 1.30 |
| Rb2–H21 | 3.093 | 1 | 0.038 | 1.76 | 1.33 |
| Rb1–H19 | 3.116 | 1 | 0.030 | 1.81 | 1.31 |
| Rb4–H22 | 3.148 | 1 | 0.029 | 1.83 | 1.32 |
| Rb1–H22 | 3.171 | 1 | 0.031 | 1.81 | 1.36 |
| Rb4–H19 | 3.176 | 1 | 0.031 | 1.81 | 1.37 |
| Rb4–H29 | 3.185 | 1 | 0.042 | 1.75 | 1.43 |
| Rb4–H23 | 3.201 | 1 | 0.031 | 1.79 | 1.41 |
| Rb1–H20 | 3.203 | 1 | 0.030 | 1.79 | 1.41 |
| Rb2–H11 | 3.236 | 1 | 0.039 | 1.78 | 1.46 |
| Rb1–H8 | 3.299 | 1 | 0.036 | 1.81 | 1.48 |
| Rb4–H7 | 3.333 | 1 | 0.030 | 1.83 | 1.50 |
| Cs2–Zn9 | 4.369 | 1 | 0.035 | 2.10 | 2.27 |
| Cs2–Cs3 | 3.931 | 1 | 0.037 | 1.97 | 1.97 |
| Cs1–Cs2 | 4.170 | 1 | 0.023 | 2.08 | 2.08 |
| Cs1–Rb3 | 3.948 | 1 | 0.024 | 2.05 | 1.90 |
| Cs4–Rb4 | 4.253 | 1 | 0.014 | 2.21 | 2.04 |
| Rb1–Rb2 | 4.302 | 1 | 0.009 | 2.15 | 2.15 |

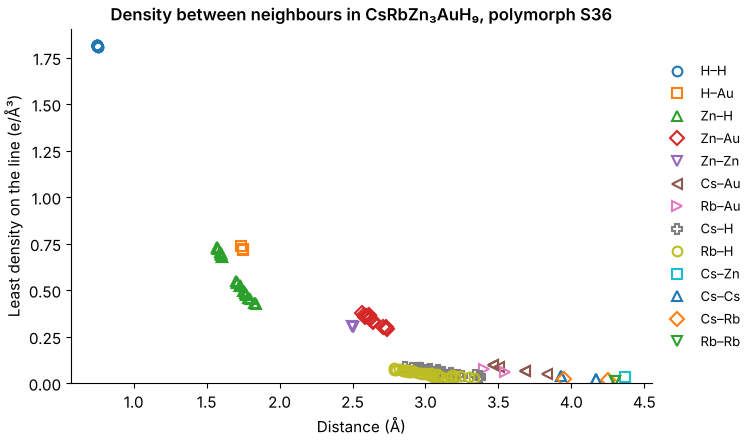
The least electron density on the straight line between each pair of neighbours, against their distance.

This is the density in e/Å³ along the densest contact of each pair of elements, against the share of the way from the first atom to the second.

| Share | H–H, 0.75 Å | H–Au, 1.74 Å | Zn–H, 1.57 Å | Zn–Au, 2.57 Å | Zn–Zn, 2.50 Å | Cs–Au, 3.46 Å | Rb–Au, 3.40 Å | Cs–H, 2.86 Å | Rb–H, 2.78 Å | Cs–Zn, 4.37 Å | Cs–Cs, 3.93 Å | Cs–Rb, 3.95 Å | Rb–Rb, 4.30 Å |
| --- | --- | --- | --- | --- | --- | --- | --- | --- | --- | --- | --- | --- | --- |
| 0.15 | 2.35 | 1.19 | 59.6 | 21.5 | 23.4 | 9.17 | 4.54 | 21.3 | 10.7 | 3.12 | 4.98 | 4.88 | 2.45 |
| 0.20 | 2.19 | 0.969 | 37.7 | 6.91 | 7.8 | 2.51 | 2.17 | 5.8 | 3.48 | 1.23 | 1.68 | 1.66 | 1.12 |
| 0.25 | 2.06 | 0.826 | 20.1 | 2.35 | 2.7 | 1.26 | 1.16 | 2.26 | 2.05 | 0.583 | 0.871 | 0.857 | 0.442 |
| 0.30 | 1.97 | 0.75 | 9.99 | 0.982 | 1.11 | 0.707 | 0.565 | 1.3 | 1.23 | 0.254 | 0.434 | 0.423 | 0.162 |
| 0.35 | 1.9 | 0.749 | 4.97 | 0.546 | 0.59 | 0.377 | 0.265 | 0.804 | 0.684 | 0.109 | 0.204 | 0.197 | 0.0594 |
| 0.40 | 1.85 | 0.842 | 2.61 | 0.405 | 0.4 | 0.201 | 0.132 | 0.48 | 0.367 | 0.0529 | 0.0948 | 0.0893 | 0.0237 |
| 0.45 | 1.82 | 1.07 | 1.52 | 0.374 | 0.325 | 0.119 | 0.0839 | 0.28 | 0.199 | 0.036 | 0.049 | 0.0424 | 0.0121 |
| 0.50 | 1.81 | 1.53 | 1.02 | 0.413 | 0.305 | 0.095 | 0.0818 | 0.167 | 0.117 | 0.0357 | 0.0368 | 0.0253 | 0.00941 |
| 0.55 | 1.82 | 2.38 | 0.808 | 0.527 | 0.325 | 0.114 | 0.115 | 0.109 | 0.086 | 0.0442 | 0.0491 | 0.0256 | 0.0121 |
| 0.60 | 1.85 | 3.93 | 0.734 | 0.781 | 0.4 | 0.181 | 0.195 | 0.0885 | 0.0848 | 0.0598 | 0.0951 | 0.0459 | 0.0237 |
| 0.65 | 1.89 | 6.64 | 0.743 | 1.34 | 0.589 | 0.332 | 0.365 | 0.0955 | 0.107 | 0.0852 | 0.204 | 0.108 | 0.0596 |
| 0.70 | 1.96 | 11.1 | 0.809 | 2.59 | 1.11 | 0.692 | 0.76 | 0.129 | 0.154 | 0.129 | 0.434 | 0.27 | 0.163 |
| 0.75 | 2.06 | 19.1 | 0.93 | 5.45 | 2.7 | 1.61 | 1.76 | 0.194 | 0.233 | 0.226 | 0.872 | 0.66 | 0.442 |
| 0.80 | 2.19 | 42.5 | 1.1 | 11.6 | 7.8 | 4.16 | 4.48 | 0.31 | 0.364 | 0.534 | 1.68 | 1.48 | 1.12 |
| 0.85 | 2.35 | 150 | 1.34 | 28.2 | 23.4 | 11.2 | 11.8 | 0.521 | 0.592 | 2.12 | 4.98 | 2.97 | 2.45 |

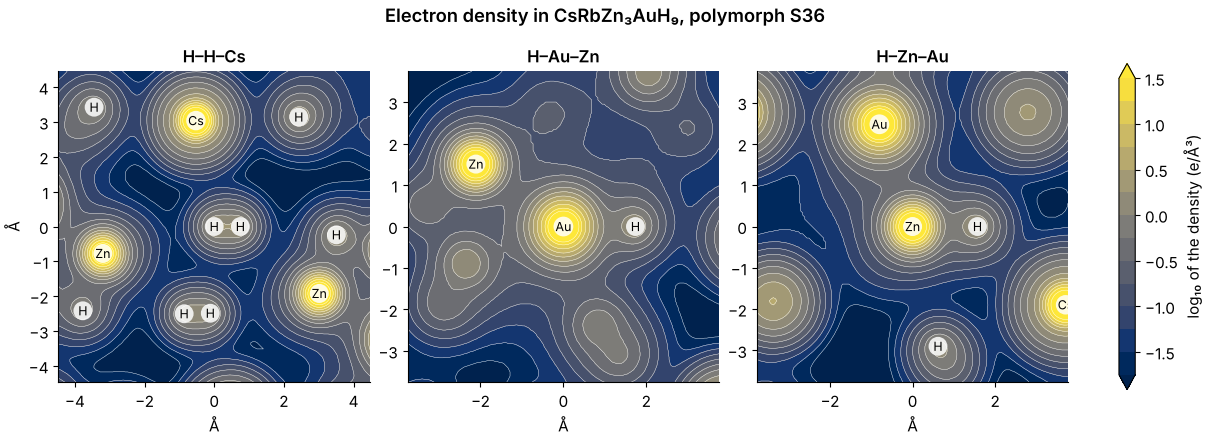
The density of all electrons in planes through H–H–Cs, H–Au–Zn and H–Zn–Au, with contours a quarter of a decade apart. Atoms within 0.35 Å of a plane are labelled.

The electron localisation function, ELF, is near 1 where electrons pair, 0.5 in a uniform gas, and near 0 between closed shells. It was found from the smooth valence orbitals on a grid of 60×64×70 points, so it is only qualitative near a nucleus, and means nothing inside the cores. These are its values along the same lines.

| Share | H–H | H–Au | Zn–H | Zn–Au | Zn–Zn | Cs–Au | Rb–Au | Cs–H | Rb–H | Cs–Zn | Cs–Cs | Cs–Rb | Rb–Rb |
| --- | --- | --- | --- | --- | --- | --- | --- | --- | --- | --- | --- | --- | --- |
| 0.25 | 1.00 | 0.78 | 0.01 | 0.14 | 0.13 | 0.90 | 0.88 | 0.88 | 0.89 | 0.87 | 0.90 | 0.90 | 0.82 |
| 0.30 | 1.00 | 0.57 | 0.04 | 0.20 | 0.20 | 0.88 | 0.81 | 0.90 | 0.89 | 0.73 | 0.86 | 0.86 | 0.63 |
| 0.35 | 1.00 | 0.38 | 0.09 | 0.20 | 0.22 | 0.77 | 0.56 | 0.89 | 0.84 | 0.34 | 0.74 | 0.76 | 0.27 |
| 0.40 | 1.00 | 0.29 | 0.15 | 0.22 | 0.23 | 0.46 | 0.17 | 0.83 | 0.70 | 0.07 | 0.40 | 0.48 | 0.04 |
| 0.45 | 1.00 | 0.29 | 0.23 | 0.30 | 0.30 | 0.12 | 0.04 | 0.69 | 0.38 | 0.03 | 0.06 | 0.09 | 0.01 |
| 0.50 | 1.00 | 0.34 | 0.29 | 0.36 | 0.35 | 0.06 | 0.05 | 0.37 | 0.11 | 0.05 | 0.01 | 0.01 | 0.00 |
| 0.55 | 1.00 | 0.43 | 0.36 | 0.34 | 0.30 | 0.10 | 0.15 | 0.11 | 0.05 | 0.13 | 0.06 | 0.01 | 0.01 |
| 0.60 | 1.00 | 0.52 | 0.47 | 0.34 | 0.23 | 0.23 | 0.29 | 0.07 | 0.08 | 0.20 | 0.38 | 0.08 | 0.04 |
| 0.65 | 1.00 | 0.58 | 0.65 | 0.40 | 0.22 | 0.34 | 0.37 | 0.15 | 0.35 | 0.24 | 0.74 | 0.45 | 0.27 |
| 0.70 | 1.00 | 0.62 | 0.84 | 0.49 | 0.20 | 0.41 | 0.42 | 0.52 | 0.81 | 0.24 | 0.86 | 0.74 | 0.63 |
| 0.75 | 1.00 | 0.63 | 0.96 | 0.58 | 0.13 | 0.49 | 0.50 | 0.90 | 0.97 | 0.19 | 0.90 | 0.86 | 0.82 |

| Pair | Mean ELF where the density is least |
| --- | --- |
| H–H | 1.00 |
| H–Au | 0.45 |
| Zn–H | 0.42 |
| Zn–Au | 0.29 |
| Zn–Zn | 0.35 |
| Cs–Au | 0.05 |
| Rb–Au | 0.04 |
| Cs–H | 0.05 |
| Rb–H | 0.03 |
| Cs–Zn | 0.04 |
| Cs–Cs | 0.01 |
| Cs–Rb | 0.01 |
| Rb–Rb | 0.00 |

Its maxima above 0.6 that lie over 0.45 Å from every nucleus mark bonding pairs, lone pairs, or the closed outer shell of an anion or a cation. One this close to a heavy atom can lie inside its core. In a void with almost no density the function is unreliable. Those over 0.5 Å beyond the nearest atom's covalent radius aren't listed. This is the highest beside each site.

| Nearest site | ELF | Fractional position | Distance (Å) | Next nearest | Its distance (Å) |
| --- | --- | --- | --- | --- | --- |
| H1 | 1.00 | 0.700 0.656 0.943 | 0.52 | H5 | 0.62 |
| Cs4 | 0.91 | 0.683 0.578 0.286 | 0.88 | H27 | 2.31 |
| Cs1 | 0.91 | 0.067 0.188 0.800 | 0.91 | H15 | 2.38 |
| Cs2 | 0.91 | 0.883 0.312 0.529 | 0.88 | H19 | 2.38 |
| Cs3 | 0.91 | 0.083 0.688 0.314 | 0.87 | H33 | 2.28 |
| Rb4 | 0.90 | 0.433 0.922 0.129 | 0.76 | H12 | 2.15 |
| Rb1 | 0.90 | 0.667 0.047 0.771 | 0.76 | H9 | 2.20 |
| Rb3 | 0.90 | 0.050 0.828 0.114 | 0.75 | H36 | 2.29 |
| Rb2 | 0.90 | 0.433 0.422 0.643 | 0.75 | H30 | 2.18 |
| Au3 | 0.64 | 0.050 0.656 0.771 | 0.49 | H13 | 2.02 |
| Au4 | 0.64 | 0.033 0.328 0.143 | 0.52 | H34 | 2.10 |
| Au1 | 0.64 | 0.067 0.156 0.271 | 0.47 | H31 | 2.09 |
| Au2 | 0.63 | 0.050 0.891 0.600 | 0.50 | H16 | 2.05 |

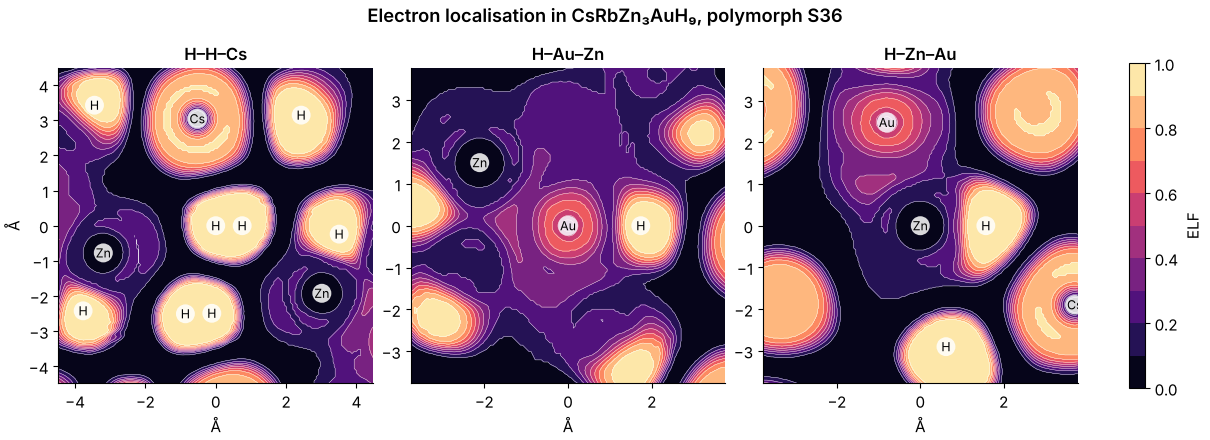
The electron localisation function of the valence electrons in planes through H–H–Cs, H–Au–Zn and H–Zn–Au. Atoms within 0.35 Å of a plane are labelled, and values inside their cores mean nothing. Any specks or ragged edges where the density is low are numerical noise.

VASP averages an electron's electrostatic energy in the smooth density over a small sphere round each nucleus. Between atoms of one element, a lower energy tends to bind the core electrons more tightly. It isn't a core level, which also feels exchange and correlation, and the true shape of the atom's own shells inside its sphere. So calculated core levels can split by more or less. These are VASP's values in eV, with the atoms in order of atomic number.

```
 average (electrostatic) potential at core
       1 -36.4143       2 -36.4305       3 -35.9912       4 -36.4652       5 -36.3813
       6 -35.9893       7 -33.9833       8 -33.9164       9 -33.2275      10 -33.9946
      11 -33.9348      12 -33.1675      13 -34.4410      14 -33.2793      15 -33.0712
      16 -34.5411      17 -33.2163      18 -33.0737      19 -36.3986      20 -36.4260
      21 -36.0022      22 -36.4507      23 -36.3562      24 -36.0088      25 -33.9914
      26 -33.9385      27 -33.1618      28 -33.9462      29 -33.9275      30 -33.2080
      31 -34.5352      32 -33.2839      33 -33.1062      34 -34.6165      35 -33.2987
      36 -33.0773      37 -72.1379      38 -72.1223      39 -71.9158      40 -72.1058
      41 -71.9432      42 -72.1513      43 -72.0923      44 -72.1249      45 -71.9605
      46 -72.1179      47 -71.9108      48 -72.0673      49 -60.1628      50 -60.1104
      51 -60.1396      52 -60.1430      53 -77.2933      54 -77.3221      55 -77.2804
      56 -77.1338      57 -98.4719      58 -98.4243      59 -98.3795      60 -98.4518
```

| Site | Energy at the core (eV) | Below the element's mean (eV) | Madelung potential of the Bader charges (V) | Of the nominal charges (V) |
| --- | --- | --- | --- | --- |
| Cs1 | -77.293 | +0.04 | -5.41 | -3.28 |
| Cs2 | -77.322 | +0.06 | -5.45 | -4.59 |
| Cs3 | -77.280 | +0.02 | -5.46 | -4.24 |
| Cs4 | -77.134 | -0.12 | -5.99 | -15.88 |
| Rb1 | -60.163 | +0.02 | -6.30 | -17.00 |
| Rb2 | -60.110 | -0.03 | -6.37 | -17.33 |
| Rb3 | -60.140 | 0.00 | -5.87 | -3.73 |
| Rb4 | -60.143 | 0.00 | -6.34 | -17.03 |
| Zn1 | -72.138 | +0.08 | -7.89 | -13.02 |
| Zn2 | -72.122 | +0.07 | -7.67 | -17.13 |
| Zn3 | -71.916 | -0.14 | -5.95 | -6.14 |
| Zn4 | -72.106 | +0.05 | -8.09 | -13.37 |
| Zn5 | -71.943 | -0.11 | -5.94 | -6.27 |
| Zn6 | -72.151 | +0.10 | -7.55 | -17.47 |
| Zn7 | -72.092 | +0.04 | -8.15 | -13.77 |
| Zn8 | -72.125 | +0.07 | -7.54 | -17.16 |
| Zn9 | -71.960 | -0.09 | -6.01 | -6.20 |
| Zn10 | -72.118 | +0.06 | -7.90 | -13.20 |
| Zn11 | -71.911 | -0.14 | -6.06 | -6.23 |
| Zn12 | -72.067 | +0.01 | -7.55 | -16.58 |
| H1 | -36.414 | +1.88 | +0.22 | -16.91 |
| H2 | -36.431 | +1.90 | -0.11 | -17.43 |
| H3 | -35.991 | +1.46 | -0.59 | -18.70 |
| H4 | -36.465 | +1.93 | +0.14 | -16.74 |
| H5 | -36.381 | +1.85 | -0.38 | -18.08 |
| H6 | -35.989 | +1.45 | -0.66 | -17.91 |
| H7 | -33.983 | -0.55 | +4.98 | +11.65 |
| H8 | -33.916 | -0.62 | +5.32 | +13.55 |
| H9 | -33.227 | -1.31 | +5.05 | +12.88 |
| H10 | -33.995 | -0.54 | +4.93 | +10.93 |
| H11 | -33.935 | -0.60 | +5.42 | +13.76 |
| H12 | -33.167 | -1.37 | +4.92 | +13.00 |
| H13 | -34.441 | -0.09 | +1.20 | +16.34 |
| H14 | -33.279 | -1.26 | +4.77 | +9.07 |
| H15 | -33.071 | -1.46 | +5.22 | +15.97 |
| H16 | -34.541 | +0.01 | +1.23 | +17.31 |
| H17 | -33.216 | -1.32 | +4.76 | +8.44 |
| H18 | -33.074 | -1.46 | +5.23 | +15.95 |
| H19 | -36.399 | +1.86 | +0.18 | -18.84 |
| H20 | -36.426 | +1.89 | -0.22 | -19.32 |
| H21 | -36.002 | +1.47 | -0.81 | -18.77 |
| H22 | -36.451 | +1.92 | +0.16 | -18.44 |
| H23 | -36.356 | +1.82 | -0.35 | -19.68 |
| H24 | -36.009 | +1.47 | -0.49 | -19.34 |
| H25 | -33.991 | -0.54 | +4.77 | +9.84 |
| H26 | -33.938 | -0.60 | +5.41 | +14.39 |
| H27 | -33.162 | -1.37 | +4.69 | +12.15 |
| H28 | -33.946 | -0.59 | +4.88 | +10.88 |
| H29 | -33.928 | -0.61 | +5.39 | +15.36 |
| H30 | -33.208 | -1.33 | +5.03 | +12.13 |
| H31 | -34.535 | 0.00 | +1.15 | +17.69 |
| H32 | -33.284 | -1.25 | +4.90 | +8.47 |
| H33 | -33.106 | -1.43 | +5.37 | +16.48 |
| H34 | -34.617 | +0.08 | +1.15 | +18.40 |
| H35 | -33.299 | -1.24 | +4.89 | +8.18 |
| H36 | -33.077 | -1.46 | +5.32 | +15.86 |
| Au1 | -98.472 | +0.04 | +4.24 | +8.21 |
| Au2 | -98.424 | -0.01 | +4.18 | +7.77 |
| Au3 | -98.379 | -0.05 | +4.07 | +7.59 |
| Au4 | -98.452 | +0.02 | +4.18 | +8.23 |

The Madelung potentials are Ewald sums over point charges at the other nuclei. A higher one binds electrons more tightly, but it leaves out the atom's own charge and the shapes of its neighbours, so it need not follow small shifts. Their energy, E = ½ Σ qV, is -1.22 eV per atom with the Bader charges and -3.69 with the nominal ones.

## Thermal expansion and heat capacity of polymorph S36

The phonons here are calculated in the learned interatomic potential that was used for the structure search.

A harmonic crystal doesn't expand. A real one does because its frequencies change with strain, so that straining it can lower the phonons' free energy at the cost of some elastic energy. Two routes are taken. The first expands to first order about the static structure, which gives every direction. The second finds the least of the free energy over several volumes, which also gives the bulk modulus against temperature, but it keeps the static shape of the cell at each volume. Neither includes the change of frequency that the phonons' own amplitudes bring.

### Polymorph S36

The structure (P1, 60 atoms) was taken from DFT and relaxed again in the learned potential, since phonons need a structure at rest in the forces that are used. Its volume went from 16.142 to 16.210 Å³ per atom, a change of 0.4%, and the furthest that an atom moved within the cell was 0.458 Å. The conventional cell is then a = 10.082, b = 10.284 and c = 10.817 Å, with α = 94.5°, β = 108.4° and γ = 110.6°.

The force constants come from moving each of the 60 atoms of the primitive cell by ±0.02 Å along three axes, in a supercell of 360 atoms whose shortest repeat is 18.6 Å. On a mesh of 6×6×6 wave vectors, which avoids Γ, the frequencies reach 129.05 THz and average 18.40 THz. The lowest is 0.15 THz, so none is imaginary.

The mesh's modes are spread as follows, per atom of the crystal. Each mode is divided among the elements by their shares of its kinetic energy.

| Frequency (THz) | All | H | Zn | Rb | Cs | Au |
| --- | --- | --- | --- | --- | --- | --- |
| 0.00 to 4.30 | 0.9667 | 0.0501 | 0.3550 | 0.1973 | 0.1984 | 0.1659 |
| 4.30 to 8.60 | 0.4333 | 0.1640 | 0.2328 | 0.0021 | 0.0011 | 0.0333 |
| 8.60 to 12.91 | 0.2867 | 0.2818 | 0.0040 | 0.0004 | 0.0003 | 0.0003 |
| 12.91 to 17.21 | 0.2864 | 0.2836 | 0.0023 | 0.0001 | 0.0001 | 0.0003 |
| 17.21 to 21.51 | 0.2602 | 0.2586 | 0.0013 | 0.0001 | 0.0001 | 0.0001 |
| 21.51 to 25.81 | 0.1333 | 0.1325 | 0.0008 | 0.0000 | 0.0000 | 0.0000 |
| 30.12 to 34.42 | 0.1167 | 0.1160 | 0.0006 | 0.0000 | 0.0000 | 0.0000 |
| 34.42 to 38.72 | 0.1000 | 0.0992 | 0.0007 | 0.0000 | 0.0000 | 0.0000 |
| 38.72 to 43.02 | 0.0500 | 0.0497 | 0.0003 | 0.0000 | 0.0000 | 0.0000 |
| 43.02 to 47.32 | 0.1000 | 0.0994 | 0.0004 | 0.0000 | 0.0000 | 0.0002 |
| 47.32 to 51.63 | 0.1167 | 0.1154 | 0.0012 | 0.0000 | 0.0000 | 0.0000 |
| 51.63 to 55.93 | 0.0500 | 0.0495 | 0.0005 | 0.0000 | 0.0000 | 0.0000 |
| 124.76 to 129.07 | 0.1000 | 0.1000 | 0.0000 | 0.0000 | 0.0000 | 0.0000 |

#### Heat capacity and entropy

With x = hν/kT, a mode adds k·x²eˣ/(eˣ − 1)² to the heat capacity, k[x/(eˣ − 1) − ln(1 − e⁻ˣ)] to the entropy, and hν/2 + kT ln(1 − e⁻ˣ) to the free energy. These are averaged over the mesh, and given per atom. The mean square frequency is 967.41 THz², which corresponds to a Debye temperature of (h/k)·√(5⟨ν²⟩/3) = 1927 K.

| T (K) | Free energy (meV) | Energy (meV) | Entropy (k) | Cv (k) | Cv (J/(g K)) |
| --- | --- | --- | --- | --- | --- |
| 0 | 114.12 | 114.12 | 0.0000 | 0.0000 | 0.0000 |
| 30 | 113.90 | 114.56 | 0.2550 | 0.4394 | 0.0883 |
| 40 | 113.62 | 115.01 | 0.4040 | 0.5988 | 0.1204 |
| 50 | 113.21 | 115.59 | 0.5524 | 0.7319 | 0.1471 |
| 75 | 111.63 | 117.45 | 0.9001 | 0.9852 | 0.1980 |
| 100 | 109.35 | 119.78 | 1.2101 | 1.1713 | 0.2354 |
| 125 | 106.44 | 122.47 | 1.4882 | 1.3227 | 0.2658 |
| 150 | 102.96 | 125.47 | 1.7412 | 1.4531 | 0.2920 |
| 200 | 94.47 | 132.21 | 2.1901 | 1.6692 | 0.3355 |
| 250 | 84.17 | 139.79 | 2.5816 | 1.8401 | 0.3698 |
| 300 | 72.28 | 148.02 | 2.9297 | 1.9785 | 0.3976 |
| 350 | 58.97 | 156.80 | 3.2436 | 2.0935 | 0.4208 |
| 400 | 44.37 | 166.04 | 3.5297 | 2.1908 | 0.4403 |
| 450 | 28.59 | 175.66 | 3.7927 | 2.2738 | 0.4570 |
| 500 | 11.72 | 185.62 | 4.0360 | 2.3452 | 0.4713 |
| 600 | −24.99 | 206.34 | 4.4743 | 2.4600 | 0.4944 |
| 700 | −65.25 | 227.93 | 4.8603 | 2.5465 | 0.5118 |
| 800 | −108.64 | 250.17 | 5.2048 | 2.6128 | 0.5251 |
| 900 | −154.85 | 272.92 | 5.5157 | 2.6648 | 0.5356 |
| 1000 | −203.62 | 296.07 | 5.7987 | 2.7064 | 0.5439 |

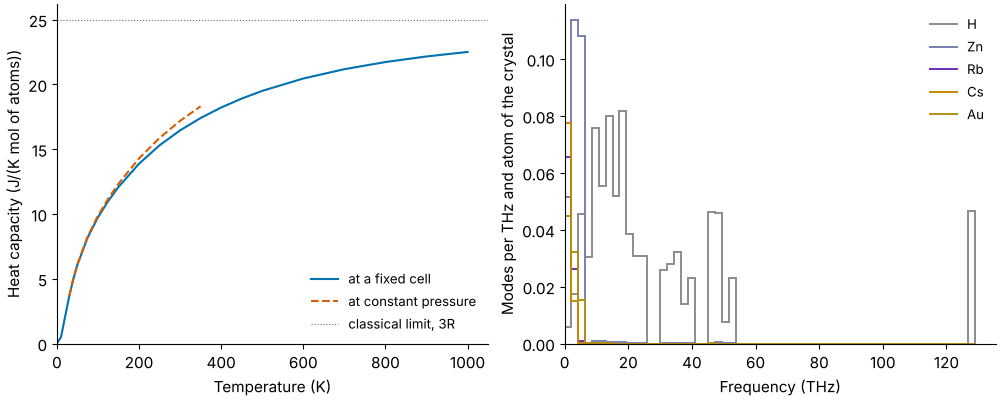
The lattice's heat capacity in S36 (left), and the density of the phonons from which it comes, divided among the elements by their shares of each mode's kinetic energy (right). The curve at constant pressure ends before the strain from warming passes 1.7% in the mean or 3% in one direction.

#### Stiffness

The cell was strained by ±0.6% in each of the six Voigt directions, with shears as engineering strains, and its atoms were relaxed each time. x, y and z are the Cartesian axes in which the conventional cell's unit vectors are a = (1.000, −0.009, −0.001), b = (−0.344, 0.939, 0.007), c = (−0.317, −0.207, 0.926). Stresses are in GPa, and positive in tension.

| Strain | xx | yy | zz | yz | xz | xy | Energy (meV/atom) | Largest shift (Å) |
| --- | --- | --- | --- | --- | --- | --- | --- | --- |
| +xx | 0.170 | 0.071 | 0.073 | −0.001 | −0.004 | 0.004 | 0.052 | 0.049 |
| −xx | −0.174 | −0.074 | −0.077 | 0.000 | 0.002 | −0.005 | 0.053 | 0.057 |
| +yy | 0.071 | 0.141 | 0.055 | −0.025 | 0.004 | −0.003 | 0.043 | 0.024 |
| −yy | −0.075 | −0.149 | −0.058 | 0.028 | −0.004 | 0.002 | 0.045 | 0.025 |
| +zz | 0.072 | 0.055 | 0.168 | −0.028 | 0.006 | 0.001 | 0.051 | 0.022 |
| −zz | −0.077 | −0.058 | −0.178 | 0.028 | −0.008 | 0.001 | 0.054 | 0.023 |
| +yz | 0.000 | −0.028 | −0.029 | 0.078 | −0.012 | −0.002 | 0.023 | 0.010 |
| −yz | 0.000 | 0.025 | 0.028 | −0.077 | 0.012 | 0.002 | 0.023 | 0.010 |
| +xz | −0.003 | 0.004 | 0.006 | −0.012 | 0.058 | −0.003 | 0.017 | 0.020 |
| −xz | 0.003 | −0.005 | −0.008 | 0.012 | −0.059 | 0.004 | 0.018 | 0.019 |
| +xy | 0.004 | −0.003 | 0.000 | −0.002 | −0.003 | 0.047 | 0.014 | 0.029 |
| −xy | −0.005 | 0.003 | 0.000 | 0.002 | 0.004 | −0.049 | 0.014 | 0.026 |

Each column of the stiffness is the difference between two such stresses over 0.012. So C₁₁ = (0.170 − (−0.174))/0.012 = 28.6 GPa. Making the matrix symmetric and giving it the relaxed structure's symmetry changes no entry by more than 0.1 GPa.

| C (GPa) | xx | yy | zz | yz | xz | xy |
| --- | --- | --- | --- | --- | --- | --- |
| xx | 28.6 | 12.1 | 12.4 | −0.1 | −0.5 | 0.8 |
| yy | 12.1 | 24.2 | 9.4 | −4.4 | 0.7 | −0.4 |
| zz | 12.4 | 9.4 | 28.8 | −4.7 | 1.2 | 0.0 |
| yz | −0.1 | −4.4 | −4.7 | 12.9 | −2.0 | −0.3 |
| xz | −0.5 | 0.7 | 1.2 | −2.0 | 9.7 | −0.6 |
| xy | 0.8 | −0.4 | 0.0 | −0.3 | −0.6 | 8.0 |

Its least eigenvalue is 7.3 GPa, so it resists every strain. Its inverse is the compliance S, and one over the sum of S's upper left nine entries is the static bulk modulus under even pressure, 15.4 GPa.

#### Grüneisen parameters

The force constants were calculated again in each of the twelve strained cells. A mode with eigenvector e and angular frequency ω then has γᵢ = −⟨e|∂D/∂εᵢ|e⟩/(2ω²) = −∂ln ω/∂εᵢ, where D is the dynamical matrix, and its volume parameter is the mean of γ along x, y and z. The optical modes at Γ are these. Modes within 0.005 THz share their mean. No separate long-range electric term is added to the phonons, so the splitting of longitudinal from transverse optical modes is missing at Γ and rough near it.

| Mode | THz | Mostly | γ xx | γ yy | γ zz | γ volume |
| --- | --- | --- | --- | --- | --- | --- |
| 4 | 0.72 | Cs 37% | −0.89 | −1.57 | 0.16 | −0.77 |
| 5 | 0.75 | Cs 47% | 1.64 | −0.82 | −0.74 | 0.03 |
| 6 | 0.90 | Cs 56% | −0.28 | −4.41 | 0.73 | −1.32 |
| 7 | 1.02 | Cs 34% | 0.86 | −0.33 | 1.05 | 0.53 |
| 8 | 1.10 | Cs 48% | 1.29 | 0.45 | 1.47 | 1.07 |
| 9 | 1.15 | Cs 44% | 2.40 | −1.27 | 1.61 | 0.91 |
| 10 | 1.19 | Cs 57% | 0.81 | −0.68 | 1.42 | 0.52 |
| 11 | 1.30 | Rb 55% | 0.04 | 0.76 | 1.95 | 0.92 |
| 12 | 1.34 | Zn 36% | 0.79 | 3.40 | 1.07 | 1.75 |
| 13 | 1.37 | Cs 63% | 1.60 | 0.82 | 0.75 | 1.06 |
| 14 | 1.41 | Cs 41% | 0.91 | 0.56 | 0.41 | 0.63 |
| 15 | 1.46 | Cs 44% | 1.42 | 0.89 | 1.62 | 1.31 |
| 16 | 1.50 | Cs 26% | 0.69 | 0.23 | 0.91 | 0.61 |
| 17 | 1.50 | Rb 34% | 0.77 | 0.78 | 1.14 | 0.90 |
| 18 | 1.54 | Rb 26% | 0.73 | 1.77 | 1.28 | 1.26 |
| 19 | 1.58 | Rb 52% | 1.28 | 1.35 | 1.61 | 1.41 |
| 20 | 1.67 | Rb 46% | 1.67 | 1.08 | 2.18 | 1.64 |
| 21 | 1.71 | Cs 54% | 1.54 | 0.62 | 2.15 | 1.44 |
| 22 | 1.80 | Cs 41% | 1.67 | 0.67 | 1.90 | 1.41 |
| 23 | 1.82 | Rb 44% | 1.73 | 1.02 | 1.78 | 1.51 |
| 24 | 1.83 | Rb 40% | 1.52 | 0.95 | 1.42 | 1.30 |
| 25 | 1.88 | Rb 50% | 1.60 | 0.81 | 1.81 | 1.41 |
| 26 | 1.92 | Rb 42% | 1.06 | 1.63 | 1.73 | 1.47 |
| 27 | 1.94 | Rb 49% | 2.36 | 1.22 | 0.97 | 1.52 |
| 28 | 2.00 | Rb 38% | 0.91 | 0.51 | 1.33 | 0.92 |
| 29 | 2.03 | Rb 55% | 1.52 | 2.23 | 0.85 | 1.53 |
| 30 | 2.09 | Rb 49% | 2.30 | 1.22 | 1.57 | 1.69 |
| 31 | 2.12 | Zn 40% | 0.49 | 1.97 | 0.76 | 1.07 |
| 32 | 2.17 | Zn 41% | 0.83 | 1.47 | 0.61 | 0.97 |
| 33 | 2.22 | Au 30% | 1.98 | 0.99 | 0.74 | 1.24 |
| 34 | 2.26 | Au 43% | 1.51 | 2.44 | 1.85 | 1.93 |
| 35 | 2.30 | Zn 57% | 1.18 | 0.93 | 0.52 | 0.88 |
| 36 | 2.39 | Zn 28% | 2.28 | 1.27 | 1.86 | 1.80 |
| 37 | 2.44 | Au 29% | 1.11 | 1.53 | 2.68 | 1.77 |
| 38 | 2.46 | H 36% | −1.25 | 1.32 | 3.58 | 1.22 |
| 39 | 2.48 | Rb 63% | 1.89 | 0.96 | 2.73 | 1.86 |
| 40 | 2.54 | Au 29% | 1.52 | 1.60 | 1.54 | 1.55 |
| 41 | 2.57 | Rb 37% | 0.47 | 1.70 | 3.39 | 1.85 |
| 42 | 2.66 | Zn 61% | 0.83 | 1.09 | 0.46 | 0.79 |
| 43 | 2.70 | Zn 74% | 0.59 | 0.79 | 0.29 | 0.56 |
| 44 | 2.72 | Zn 45% | 0.43 | 1.57 | 1.59 | 1.20 |
| 45 | 2.82 | Zn 42% | 2.27 | 1.97 | 1.52 | 1.92 |
| 46 | 2.89 | Zn 65% | 1.16 | 1.18 | 0.72 | 1.02 |
| 47 | 3.02 | Zn 76% | 0.08 | 0.74 | 1.89 | 0.90 |
| 48 | 3.13 | Zn 73% | 0.01 | 1.01 | 1.65 | 0.89 |
| 49 | 3.46 | Zn 88% | 0.56 | 1.26 | 1.36 | 1.06 |
| 50 | 3.56 | Zn 88% | 0.60 | 1.38 | 0.93 | 0.97 |
| 51 | 3.73 | Zn 72% | 0.48 | −0.14 | 0.13 | 0.16 |
| 52 | 3.77 | Zn 79% | 0.91 | 0.30 | 0.55 | 0.59 |
| 53 | 3.87 | Zn 77% | 0.54 | 0.38 | 0.51 | 0.48 |
| 54 | 3.90 | Zn 79% | 0.88 | 0.52 | 0.66 | 0.69 |
| 55 | 3.93 | Zn 83% | 0.88 | 0.38 | 0.76 | 0.67 |
| 56 | 4.08 | Zn 82% | 0.80 | 0.34 | 0.46 | 0.53 |
| 57 | 4.16 | Zn 80% | 0.47 | 0.78 | 0.64 | 0.63 |
| 58 | 4.20 | Zn 74% | 0.63 | 1.15 | 0.85 | 0.88 |
| 59 | 4.34 | H 51% | 1.01 | 0.70 | −0.15 | 0.52 |
| 60 | 4.42 | Zn 59% | 0.44 | 0.31 | 0.65 | 0.47 |
| 61 | 4.45 | Zn 49% | 0.77 | 0.49 | 0.36 | 0.54 |
| 62 | 4.66 | H 87% | 2.76 | −1.33 | 2.95 | 1.46 |
| 63 | 5.08 | H 93% | 4.00 | 0.82 | 0.58 | 1.80 |
| 64 | 5.25 | H 92% | 1.34 | 0.33 | 7.37 | 3.01 |
| 65 | 5.38 | Zn 90% | 0.38 | 0.67 | 0.66 | 0.57 |
| 66 | 5.43 | Zn 85% | 0.36 | 0.54 | 0.73 | 0.55 |
| 67 | 5.47 | Zn 87% | 0.43 | 0.48 | 0.67 | 0.53 |
| 68 | 5.50 | Zn 92% | 0.55 | 0.35 | 0.44 | 0.45 |
| 69 | 5.55 | Zn 91% | 0.70 | 0.36 | 0.02 | 0.36 |
| 70 | 5.60 | Zn 79% | 0.41 | 0.80 | 0.79 | 0.67 |
| 71 | 5.61 | Zn 85% | 0.44 | 0.44 | 0.56 | 0.48 |
| 72 | 5.69 | Zn 88% | 0.41 | 0.47 | 0.59 | 0.49 |
| 73 | 5.71 | Zn 74% | 0.53 | 0.68 | 0.98 | 0.73 |
| 74 | 5.76 | Zn 50% | 1.17 | 0.68 | 1.68 | 1.18 |
| 75 | 5.81 | Zn 57% | 1.11 | 1.02 | 1.08 | 1.07 |
| 76 | 5.90 | H 85% | 2.12 | 1.42 | 4.22 | 2.59 |
| 77 | 6.05 | Zn 86% | 0.71 | 0.66 | 0.45 | 0.61 |
| 78 | 6.10 | Zn 91% | 0.50 | 0.37 | 0.55 | 0.47 |
| 79 | 6.17 | Zn 85% | 0.58 | 0.42 | 0.88 | 0.63 |
| 80 | 6.21 | Zn 86% | 0.73 | 0.68 | 0.64 | 0.68 |
| 81 | 7.36 | H 98% | 2.93 | 1.99 | 4.27 | 3.06 |
| 82 | 7.60 | H 99% | 4.64 | 1.68 | 2.25 | 2.85 |
| 83 | 7.76 | H 99% | 2.17 | 1.60 | 3.43 | 2.40 |
| 84 | 8.45 | H 99% | 2.93 | 2.39 | 1.99 | 2.44 |
| 85 | 8.80 | H 99% | 2.27 | 1.68 | 1.94 | 1.96 |
| 86 | 8.86 | H 98% | 0.71 | 2.23 | 2.14 | 1.69 |
| 87 | 8.94 | H 98% | 2.95 | 3.01 | 1.19 | 2.38 |
| 88 | 9.31 | H 99% | 0.56 | 5.21 | −0.21 | 1.86 |
| 89 | 9.69 | H 98% | −0.07 | −0.15 | −0.92 | −0.38 |
| 90 | 9.85 | H 98% | −1.07 | 2.55 | 0.63 | 0.70 |
| 91 | 10.08 | H 99% | 1.39 | 0.85 | 0.46 | 0.90 |
| 92 | 10.19 | H 98% | −0.27 | −0.28 | −0.89 | −0.48 |
| 93 | 10.24 | H 99% | 2.16 | 1.10 | 0.57 | 1.28 |
| 94 | 10.72 | H 97% | 0.05 | −0.18 | −0.12 | −0.08 |
| 95 | 11.25 | H 97% | 0.29 | 0.13 | −0.20 | 0.07 |
| 96 | 11.27 | H 98% | 0.43 | 0.66 | 0.71 | 0.60 |
| 97 | 11.78 | H 98% | 0.30 | −0.16 | −0.12 | 0.01 |
| 98 | 11.98 | H 99% | 0.08 | 0.14 | 0.27 | 0.16 |
| 99 | 12.18 | H 99% | −0.06 | 0.50 | 0.32 | 0.25 |
| 100 | 12.35 | H 99% | −0.22 | 0.86 | 0.74 | 0.46 |
| 101 | 12.87 | H 98% | 0.59 | −0.66 | −0.17 | −0.08 |
| 102 | 13.03 | H 98% | 0.39 | 0.49 | −0.10 | 0.26 |
| 103 | 13.19 | H 98% | 0.65 | −0.27 | 0.00 | 0.13 |
| 104 | 13.25 | H 100% | 1.43 | −0.24 | −0.24 | 0.32 |
| 105 | 13.41 | H 99% | 1.07 | −0.17 | −0.04 | 0.29 |
| 106 | 13.67 | H 100% | 0.10 | 0.32 | 2.15 | 0.86 |
| 107 | 13.93 | H 100% | 0.60 | 0.30 | 0.67 | 0.52 |
| 108 | 14.13 | H 100% | 0.70 | 0.27 | 0.08 | 0.35 |
| 109 | 14.45 | H 98% | 0.86 | 0.72 | 0.47 | 0.68 |
| 110 | 14.63 | H 99% | 0.93 | 0.62 | 1.03 | 0.86 |
| 111 | 14.73 | H 98% | 0.43 | 0.46 | 0.11 | 0.33 |
| 112 | 15.01 | H 100% | 0.59 | 0.35 | 1.07 | 0.67 |
| 113 | 15.60 | H 99% | 0.47 | 0.32 | −0.05 | 0.25 |
| 114 | 15.86 | H 99% | 0.34 | 0.35 | −0.05 | 0.21 |
| 115 | 15.91 | H 98% | 0.47 | 0.52 | 0.33 | 0.44 |
| 116 | 16.22 | H 99% | 0.63 | 0.35 | 0.18 | 0.39 |
| 117 | 16.82 | H 99% | 0.08 | 0.19 | 0.18 | 0.15 |
| 118 | 16.88 | H 99% | −0.26 | 0.41 | 0.01 | 0.05 |
| 119 | 17.19 | H 99% | 0.13 | 0.22 | 0.06 | 0.13 |
| 120 | 17.58 | H 99% | 0.13 | 0.33 | 0.09 | 0.19 |
| 121 | 17.87 | H 100% | −1.67 | 1.60 | 0.48 | 0.14 |
| 122 | 18.10 | H 99% | 0.66 | 0.53 | 0.14 | 0.44 |
| 123 | 18.31 | H 99% | 0.18 | 0.85 | −0.11 | 0.30 |
| 124 | 18.49 | H 99% | 0.73 | 0.61 | 0.30 | 0.55 |
| 125 | 18.58 | H 99% | 0.35 | 0.99 | 0.07 | 0.47 |
| 126 | 18.64 | H 100% | −0.06 | 1.51 | −0.11 | 0.45 |
| 127 | 18.89 | H 99% | 0.54 | 0.68 | 0.15 | 0.46 |
| 128 | 19.12 | H 99% | 0.94 | 0.64 | 0.31 | 0.63 |
| 129 | 19.33 | H 99% | 0.63 | 0.51 | 0.51 | 0.55 |
| 130 | 19.64 | H 99% | 0.82 | 0.63 | 0.23 | 0.56 |
| 131 | 19.76 | H 100% | 0.85 | 0.52 | 0.38 | 0.58 |
| 132 | 19.81 | H 99% | 0.59 | 0.64 | 0.06 | 0.43 |
| 133 | 20.20 | H 99% | 0.94 | 0.56 | 0.39 | 0.63 |
| 134 | 20.46 | H 99% | 0.90 | 0.73 | 0.46 | 0.70 |
| 135 | 21.69 | H 99% | 0.46 | 0.26 | 0.17 | 0.30 |
| 136 | 21.95 | H 99% | 0.53 | 0.33 | 0.10 | 0.32 |
| 137 | 22.03 | H 99% | 0.63 | 0.38 | 0.21 | 0.41 |
| 138 | 22.37 | H 99% | 0.64 | 0.47 | 0.27 | 0.46 |
| 139 | 24.81 | H 99% | 0.15 | −0.41 | 0.02 | −0.08 |
| 140 | 24.93 | H 99% | 0.31 | −0.42 | 0.12 | 0.00 |
| 141 | 25.24 | H 100% | 0.26 | −0.18 | 0.16 | 0.08 |
| 142 | 25.43 | H 100% | 0.52 | −0.39 | 0.30 | 0.14 |
| 143 | 31.04 | H 100% | 0.49 | 0.11 | −0.21 | 0.13 |
| 144 | 31.22 | H 99% | 0.64 | 0.08 | −0.08 | 0.21 |
| 145 | 31.87 | H 100% | 0.71 | 0.11 | −0.04 | 0.26 |
| 146 | 32.27 | H 100% | 0.48 | 0.07 | 0.08 | 0.21 |
| 147 | 33.85 | H 99% | 0.57 | 0.30 | −0.01 | 0.29 |
| 148 | 34.03 | H 99% | 0.49 | 0.27 | −0.09 | 0.22 |
| 149 | 34.16 | H 99% | 0.45 | 0.32 | −0.09 | 0.23 |
| 150 | 34.54 | H 99% | 0.39 | 0.30 | −0.01 | 0.22 |
| 151 | 35.75 | H 99% | 0.23 | 0.26 | 0.42 | 0.30 |
| 152 | 35.93 | H 99% | 0.36 | 0.23 | 0.49 | 0.36 |
| 153 | 36.37 | H 99% | 0.14 | 0.15 | 0.44 | 0.25 |
| 154 | 36.65 | H 99% | 0.29 | 0.13 | 0.53 | 0.32 |
| 155 | 38.30 | H 99% | 0.42 | 0.28 | 0.68 | 0.46 |
| 156 | 38.76 | H 99% | 0.61 | 0.32 | 0.71 | 0.55 |
| 157 | 39.02 | H 99% | 0.72 | 0.30 | 0.72 | 0.58 |
| 158 | 39.63 | H 99% | 0.67 | 0.35 | 0.66 | 0.56 |
| 159 | 45.30 | H 100% | 0.73 | 0.09 | 0.33 | 0.39 |
| 160 | 45.45 | H 100% | 0.77 | 0.12 | 0.33 | 0.40 |
| 161 | 46.04 | H 100% | 0.82 | 0.24 | 0.32 | 0.46 |
| 162 | 46.72 | H 99% | 0.49 | 0.21 | 0.27 | 0.32 |
| 163 | 46.82 | H 99% | 0.51 | 0.24 | 0.28 | 0.34 |
| 164 | 47.21 | H 99% | 0.30 | 0.30 | 0.24 | 0.28 |
| 165 | 47.63 | H 99% | 0.32 | 0.31 | 0.30 | 0.31 |
| 166 | 47.76 | H 99% | 0.30 | 0.32 | 0.27 | 0.30 |
| 167 | 47.81 | H 99% | 0.33 | 0.30 | 0.33 | 0.32 |
| 168 | 47.98 | H 99% | 0.33 | 0.33 | 0.38 | 0.35 |
| 169 | 48.61 | H 99% | 0.50 | 0.45 | 0.38 | 0.44 |
| 170 | 48.67 | H 99% | 0.41 | 0.36 | 0.44 | 0.41 |
| 171 | 51.47 | H 99% | 0.59 | 0.21 | 0.35 | 0.38 |
| 172 | 51.66 | H 99% | 0.59 | 0.21 | 0.37 | 0.39 |
| 173 | 51.81 | H 99% | 0.65 | 0.30 | 0.42 | 0.45 |
| 174 | 52.49 | H 99% | 0.62 | 0.24 | 0.29 | 0.38 |
| 175 | 128.48 | H 100% | 0.00 | 0.02 | 0.01 | 0.01 |
| 176 | 128.50 | H 100% | 0.04 | 0.02 | −0.02 | 0.01 |
| 177 | 128.82 | H 100% | −0.04 | 0.01 | 0.05 | 0.01 |
| 178 | 128.88 | H 100% | −0.01 | 0.01 | −0.02 | 0.00 |
| 179 | 128.97 | H 100% | −0.01 | 0.00 | 0.02 | 0.00 |
| 180 | 129.05 | H 100% | 0.00 | 0.01 | −0.01 | 0.00 |

Over the whole mesh, with the branches numbered by frequency at each wave vector:

| Branch | Range (THz) | Mean γ | Its standard deviation | Heat capacity at 300 K (k) | Mostly |
| --- | --- | --- | --- | --- | --- |
| 1 | 0.15 to 0.71 | −0.11 | 0.71 | 0.999 | Cs 36% |
| 2 | 0.17 to 0.75 | 0.65 | 0.91 | 0.999 | Cs 34% |
| 3 | 0.31 to 0.82 | 0.57 | 0.93 | 0.999 | Cs 38% |
| 4 | 0.69 to 0.87 | 0.59 | 0.65 | 0.999 | Cs 40% |
| 5 | 0.73 to 0.95 | 0.75 | 0.57 | 0.998 | Cs 38% |
| 6 | 0.86 to 1.02 | 0.64 | 0.58 | 0.998 | Cs 40% |
| 7 | 0.93 to 1.06 | 0.91 | 0.46 | 0.998 | Cs 35% |
| 8 | 1.00 to 1.12 | 0.91 | 0.37 | 0.998 | Cs 35% |
| 9 | 1.06 to 1.18 | 0.77 | 0.28 | 0.997 | Cs 43% |
| 10 | 1.11 to 1.23 | 0.86 | 0.30 | 0.997 | Cs 40% |
| 11 | 1.19 to 1.30 | 0.97 | 0.27 | 0.997 | Cs 40% |
| 12 | 1.24 to 1.34 | 1.07 | 0.26 | 0.996 | Cs 40% |
| 13 | 1.31 to 1.40 | 1.08 | 0.24 | 0.996 | Cs 37% |
| 14 | 1.33 to 1.44 | 1.09 | 0.27 | 0.996 | Cs 33% |
| 15 | 1.37 to 1.47 | 1.04 | 0.30 | 0.996 | Cs 35% |
| 16 | 1.44 to 1.54 | 1.03 | 0.23 | 0.995 | Cs 32% |
| 17 | 1.49 to 1.57 | 1.10 | 0.18 | 0.995 | Rb 33% |
| 18 | 1.52 to 1.61 | 1.14 | 0.25 | 0.995 | Cs 32% |
| 19 | 1.57 to 1.66 | 1.32 | 0.16 | 0.994 | Rb 37% |
| 20 | 1.62 to 1.69 | 1.37 | 0.19 | 0.994 | Rb 35% |
| 21 | 1.67 to 1.73 | 1.37 | 0.20 | 0.994 | Cs 37% |
| 22 | 1.70 to 1.80 | 1.35 | 0.19 | 0.994 | Rb 35% |
| 23 | 1.73 to 1.84 | 1.38 | 0.19 | 0.993 | Rb 36% |
| 24 | 1.77 to 1.87 | 1.39 | 0.14 | 0.993 | Rb 41% |
| 25 | 1.82 to 1.91 | 1.36 | 0.13 | 0.993 | Rb 45% |
| 26 | 1.89 to 1.94 | 1.38 | 0.19 | 0.992 | Rb 45% |
| 27 | 1.93 to 1.99 | 1.43 | 0.17 | 0.992 | Rb 46% |
| 28 | 1.95 to 2.03 | 1.42 | 0.23 | 0.992 | Rb 41% |
| 29 | 1.99 to 2.08 | 1.36 | 0.23 | 0.991 | Rb 35% |
| 30 | 2.03 to 2.12 | 1.35 | 0.22 | 0.991 | Rb 31% |
| 31 | 2.06 to 2.15 | 1.42 | 0.21 | 0.991 | Rb 31% |
| 32 | 2.09 to 2.20 | 1.33 | 0.21 | 0.990 | Au 32% |
| 33 | 2.14 to 2.25 | 1.38 | 0.19 | 0.990 | Au 30% |
| 34 | 2.19 to 2.33 | 1.54 | 0.20 | 0.989 | Zn 28% |
| 35 | 2.25 to 2.38 | 1.53 | 0.23 | 0.989 | Zn 29% |
| 36 | 2.29 to 2.44 | 1.59 | 0.20 | 0.988 | Rb 31% |
| 37 | 2.36 to 2.47 | 1.50 | 0.28 | 0.988 | Rb 30% |
| 38 | 2.43 to 2.50 | 1.47 | 0.24 | 0.987 | Rb 35% |
| 39 | 2.46 to 2.54 | 1.45 | 0.20 | 0.987 | Rb 32% |
| 40 | 2.50 to 2.56 | 1.49 | 0.19 | 0.986 | Rb 25% |
| 41 | 2.55 to 2.62 | 1.26 | 0.24 | 0.986 | Zn 32% |
| 42 | 2.59 to 2.69 | 0.97 | 0.22 | 0.985 | Zn 48% |
| 43 | 2.64 to 2.73 | 1.13 | 0.24 | 0.985 | Zn 48% |
| 44 | 2.70 to 2.80 | 1.36 | 0.46 | 0.984 | Zn 52% |
| 45 | 2.77 to 2.83 | 1.20 | 0.41 | 0.983 | Zn 58% |
| 46 | 2.83 to 2.91 | 0.92 | 0.11 | 0.983 | Zn 68% |
| 47 | 3.02 to 3.09 | 0.89 | 0.05 | 0.980 | Zn 74% |
| 48 | 3.08 to 3.21 | 0.97 | 0.06 | 0.979 | Zn 71% |
| 49 | 3.45 to 3.53 | 1.02 | 0.03 | 0.974 | Zn 87% |
| 50 | 3.51 to 3.56 | 1.01 | 0.03 | 0.974 | Zn 88% |
| 51 | 3.74 to 3.80 | 0.37 | 0.08 | 0.970 | Zn 78% |
| 52 | 3.77 to 3.83 | 0.47 | 0.09 | 0.970 | Zn 78% |
| 53 | 3.84 to 3.87 | 0.53 | 0.05 | 0.969 | Zn 76% |
| 54 | 3.85 to 3.91 | 0.62 | 0.05 | 0.968 | Zn 77% |
| 55 | 3.93 to 3.98 | 0.62 | 0.03 | 0.967 | Zn 79% |
| 56 | 4.05 to 4.12 | 0.62 | 0.04 | 0.965 | Zn 77% |
| 57 | 4.16 to 4.22 | 0.74 | 0.04 | 0.963 | Zn 79% |
| 58 | 4.19 to 4.25 | 0.87 | 0.03 | 0.963 | Zn 79% |
| 59 | 4.34 to 4.36 | 0.52 | 0.04 | 0.961 | H 63% |
| 60 | 4.41 to 4.42 | 0.47 | 0.02 | 0.959 | Zn 57% |
| 61 | 4.42 to 4.44 | 0.50 | 0.03 | 0.959 | Zn 53% |
| 62 | 4.65 to 4.68 | 1.41 | 0.06 | 0.955 | H 88% |
| 63 | 5.07 to 5.08 | 1.71 | 0.06 | 0.947 | H 94% |
| 64 | 5.24 to 5.25 | 3.01 | 0.06 | 0.943 | H 93% |
| 65 | 5.37 to 5.40 | 0.60 | 0.03 | 0.940 | Zn 88% |
| 66 | 5.38 to 5.45 | 0.58 | 0.03 | 0.940 | Zn 86% |
| 67 | 5.46 to 5.48 | 0.40 | 0.03 | 0.939 | Zn 92% |
| 68 | 5.49 to 5.52 | 0.48 | 0.04 | 0.938 | Zn 90% |
| 69 | 5.54 to 5.57 | 0.37 | 0.04 | 0.937 | Zn 88% |
| 70 | 5.58 to 5.61 | 0.54 | 0.08 | 0.936 | Zn 81% |
| 71 | 5.60 to 5.64 | 0.63 | 0.07 | 0.935 | Zn 81% |
| 72 | 5.68 to 5.70 | 0.65 | 0.05 | 0.934 | Zn 81% |
| 73 | 5.70 to 5.74 | 0.76 | 0.13 | 0.933 | Zn 76% |
| 74 | 5.74 to 5.78 | 0.91 | 0.13 | 0.932 | Zn 72% |
| 75 | 5.79 to 5.84 | 1.28 | 0.16 | 0.931 | H 53% |
| 76 | 5.89 to 5.92 | 2.56 | 0.10 | 0.929 | H 83% |
| 77 | 6.05 to 6.09 | 0.58 | 0.05 | 0.925 | Zn 86% |
| 78 | 6.09 to 6.13 | 0.58 | 0.06 | 0.924 | Zn 85% |
| 79 | 6.15 to 6.18 | 0.60 | 0.03 | 0.923 | Zn 87% |
| 80 | 6.19 to 6.22 | 0.62 | 0.02 | 0.922 | Zn 88% |
| 81 | 7.34 to 7.36 | 3.11 | 0.03 | 0.892 | H 98% |
| 82 | 7.60 to 7.61 | 2.84 | 0.03 | 0.885 | H 99% |
| 83 | 7.76 to 7.77 | 2.43 | 0.03 | 0.881 | H 99% |
| 84 | 8.44 to 8.46 | 2.43 | 0.02 | 0.861 | H 98% |
| 85 | 8.80 to 8.82 | 2.00 | 0.07 | 0.850 | H 99% |
| 86 | 8.84 to 8.86 | 1.71 | 0.07 | 0.849 | H 98% |
| 87 | 8.92 to 8.94 | 2.36 | 0.01 | 0.846 | H 98% |
| 88 | 9.31 to 9.33 | 1.88 | 0.01 | 0.834 | H 99% |
| 89 | 9.64 to 9.81 | −0.31 | 0.04 | 0.821 | H 98% |
| 90 | 9.81 to 9.89 | 0.61 | 0.10 | 0.816 | H 98% |
| 91 | 10.08 to 10.15 | 0.90 | 0.17 | 0.808 | H 99% |
| 92 | 10.16 to 10.24 | 0.05 | 0.36 | 0.805 | H 99% |
| 93 | 10.23 to 10.35 | 0.65 | 0.29 | 0.802 | H 99% |
| 94 | 10.66 to 10.78 | 0.00 | 0.06 | 0.787 | H 97% |
| 95 | 11.07 to 11.23 | 0.43 | 0.12 | 0.772 | H 98% |
| 96 | 11.26 to 11.49 | 0.18 | 0.11 | 0.765 | H 97% |
| 97 | 11.78 to 11.86 | 0.06 | 0.04 | 0.749 | H 98% |
| 98 | 11.94 to 12.03 | 0.16 | 0.05 | 0.743 | H 99% |
| 99 | 12.17 to 12.29 | 0.46 | 0.12 | 0.733 | H 99% |
| 100 | 12.35 to 12.60 | 0.08 | 0.17 | 0.726 | H 98% |
| 101 | 12.68 to 12.90 | 0.00 | 0.09 | 0.714 | H 98% |
| 102 | 12.83 to 13.08 | 0.19 | 0.08 | 0.708 | H 98% |
| 103 | 13.06 to 13.24 | 0.30 | 0.10 | 0.701 | H 99% |
| 104 | 13.24 to 13.36 | 0.37 | 0.06 | 0.695 | H 100% |
| 105 | 13.37 to 13.46 | 0.24 | 0.05 | 0.691 | H 99% |
| 106 | 13.65 to 13.79 | 0.89 | 0.05 | 0.679 | H 100% |
| 107 | 13.91 to 13.97 | 0.44 | 0.03 | 0.672 | H 100% |
| 108 | 14.06 to 14.13 | 0.35 | 0.02 | 0.666 | H 100% |
| 109 | 14.30 to 14.51 | 0.68 | 0.13 | 0.655 | H 99% |
| 110 | 14.57 to 14.70 | 0.69 | 0.20 | 0.645 | H 99% |
| 111 | 14.70 to 14.84 | 0.53 | 0.18 | 0.641 | H 98% |
| 112 | 15.01 to 15.09 | 0.68 | 0.02 | 0.630 | H 100% |
| 113 | 15.58 to 15.72 | 0.28 | 0.04 | 0.608 | H 99% |
| 114 | 15.78 to 15.92 | 0.33 | 0.04 | 0.601 | H 99% |
| 115 | 15.91 to 16.14 | 0.33 | 0.04 | 0.596 | H 99% |
| 116 | 16.01 to 16.37 | 0.32 | 0.04 | 0.589 | H 99% |
| 117 | 16.71 to 16.89 | 0.08 | 0.03 | 0.565 | H 99% |
| 118 | 16.88 to 17.14 | 0.09 | 0.02 | 0.559 | H 99% |
| 119 | 17.16 to 17.26 | 0.14 | 0.02 | 0.551 | H 99% |
| 120 | 17.58 to 17.76 | 0.18 | 0.01 | 0.534 | H 99% |
| 121 | 17.84 to 17.90 | 0.18 | 0.03 | 0.527 | H 100% |
| 122 | 18.01 to 18.20 | 0.35 | 0.03 | 0.519 | H 99% |
| 123 | 18.20 to 18.40 | 0.38 | 0.03 | 0.512 | H 99% |
| 124 | 18.36 to 18.56 | 0.49 | 0.03 | 0.506 | H 99% |
| 125 | 18.56 to 18.62 | 0.46 | 0.02 | 0.502 | H 100% |
| 126 | 18.62 to 18.86 | 0.50 | 0.03 | 0.498 | H 99% |
| 127 | 18.84 to 19.03 | 0.49 | 0.06 | 0.490 | H 99% |
| 128 | 19.01 to 19.14 | 0.58 | 0.04 | 0.485 | H 99% |
| 129 | 19.14 to 19.33 | 0.57 | 0.03 | 0.480 | H 99% |
| 130 | 19.51 to 19.72 | 0.50 | 0.03 | 0.467 | H 99% |
| 131 | 19.68 to 19.91 | 0.57 | 0.04 | 0.461 | H 99% |
| 132 | 19.83 to 20.10 | 0.54 | 0.05 | 0.455 | H 99% |
| 133 | 20.18 to 20.51 | 0.62 | 0.03 | 0.443 | H 99% |
| 134 | 20.39 to 20.97 | 0.62 | 0.04 | 0.433 | H 99% |
| 135 | 21.57 to 21.80 | 0.33 | 0.02 | 0.399 | H 99% |
| 136 | 21.91 to 22.07 | 0.34 | 0.02 | 0.390 | H 99% |
| 137 | 22.01 to 22.31 | 0.37 | 0.01 | 0.385 | H 99% |
| 138 | 22.31 to 22.50 | 0.48 | 0.01 | 0.377 | H 99% |
| 139 | 24.74 to 24.83 | −0.07 | 0.01 | 0.310 | H 99% |
| 140 | 24.91 to 25.01 | −0.01 | 0.01 | 0.306 | H 99% |
| 141 | 25.19 to 25.28 | 0.08 | 0.01 | 0.298 | H 100% |
| 142 | 25.39 to 25.45 | 0.13 | 0.01 | 0.293 | H 100% |
| 143 | 31.04 to 31.25 | 0.13 | 0.01 | 0.173 | H 100% |
| 144 | 31.17 to 31.54 | 0.22 | 0.01 | 0.169 | H 99% |
| 145 | 31.75 to 31.87 | 0.25 | 0.00 | 0.162 | H 100% |
| 146 | 32.23 to 32.31 | 0.21 | 0.00 | 0.154 | H 99% |
| 147 | 33.53 to 34.02 | 0.28 | 0.01 | 0.133 | H 99% |
| 148 | 33.91 to 34.19 | 0.21 | 0.02 | 0.129 | H 99% |
| 149 | 34.17 to 34.39 | 0.23 | 0.02 | 0.126 | H 99% |
| 150 | 34.45 to 34.67 | 0.24 | 0.01 | 0.123 | H 99% |
| 151 | 35.77 to 36.02 | 0.31 | 0.01 | 0.107 | H 99% |
| 152 | 35.94 to 36.24 | 0.32 | 0.03 | 0.104 | H 99% |
| 153 | 36.24 to 36.47 | 0.28 | 0.03 | 0.102 | H 99% |
| 154 | 36.51 to 36.77 | 0.31 | 0.02 | 0.099 | H 99% |
| 155 | 38.30 to 38.39 | 0.46 | 0.00 | 0.082 | H 99% |
| 156 | 38.75 to 38.91 | 0.53 | 0.01 | 0.078 | H 99% |
| 157 | 38.96 to 39.08 | 0.59 | 0.01 | 0.076 | H 99% |
| 158 | 39.54 to 39.68 | 0.57 | 0.00 | 0.071 | H 99% |
| 159 | 45.28 to 45.39 | 0.39 | 0.00 | 0.037 | H 100% |
| 160 | 45.42 to 45.56 | 0.40 | 0.00 | 0.037 | H 100% |
| 161 | 46.02 to 46.12 | 0.46 | 0.00 | 0.034 | H 100% |
| 162 | 46.71 to 46.82 | 0.35 | 0.01 | 0.032 | H 99% |
| 163 | 46.83 to 47.00 | 0.31 | 0.02 | 0.031 | H 99% |
| 164 | 47.13 to 47.24 | 0.30 | 0.01 | 0.030 | H 99% |
| 165 | 47.59 to 47.68 | 0.30 | 0.00 | 0.029 | H 99% |
| 166 | 47.68 to 47.75 | 0.31 | 0.01 | 0.028 | H 99% |
| 167 | 47.78 to 47.89 | 0.32 | 0.00 | 0.028 | H 99% |
| 168 | 47.98 to 48.14 | 0.35 | 0.00 | 0.027 | H 99% |
| 169 | 48.57 to 48.67 | 0.43 | 0.00 | 0.025 | H 99% |
| 170 | 48.67 to 48.89 | 0.41 | 0.01 | 0.025 | H 99% |
| 171 | 51.47 to 51.51 | 0.38 | 0.00 | 0.018 | H 99% |
| 172 | 51.66 to 51.68 | 0.39 | 0.00 | 0.018 | H 99% |
| 173 | 51.81 to 51.88 | 0.45 | 0.00 | 0.017 | H 99% |
| 174 | 52.49 to 52.55 | 0.38 | 0.00 | 0.016 | H 99% |
| 175 | 128.48 to 128.49 | 0.01 | 0.00 | 0.000 | H 100% |
| 176 | 128.50 to 128.50 | 0.01 | 0.00 | 0.000 | H 100% |
| 177 | 128.82 to 128.83 | 0.01 | 0.00 | 0.000 | H 100% |
| 178 | 128.88 to 128.88 | 0.00 | 0.00 | 0.000 | H 100% |
| 179 | 128.97 to 128.97 | 0.00 | 0.00 | 0.000 | H 100% |
| 180 | 129.05 to 129.05 | 0.00 | 0.00 | 0.000 | H 100% |

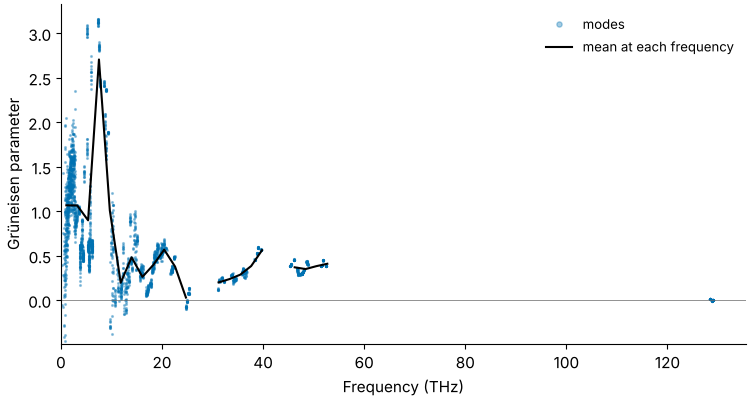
The volume Grüneisen parameters of 2,500 modes of S36 picked at random from the mesh, of which 10 lie outside the plot. A positive one softens as the crystal swells. Modes with a negative one hold 3.5% of the heat capacity at 300 K.

#### Expansion to first order

Warming at a fixed cell builds up a thermal pressure, positive in compression, whose slope with temperature is Σ c·γᵢ/V over the modes, where c is a mode's heat capacity. Letting the cell yield turns that into α = S·Σ c·γ/V. At 300 K, Cv = 1.9785 k per atom and V = 16.210 Å³ per atom, so Cv/V = 1.6852 MPa/K.

| Direction | γ, weighted by heat capacity | Thermal pressure's slope (MPa/K) | α (10⁻⁶/K) |
| --- | --- | --- | --- |
| xx | 0.939 | 1.583 | 17.51 |
| yy | 0.772 | 1.301 | 36.70 |
| zz | 1.008 | 1.699 | 45.90 |
| yz | 0.080 | 0.134 | 46.02 |
| xz | 0.085 | 0.144 | 23.29 |
| xy | 0.488 | 0.822 | 106.58 |

The first three add up to a volume coefficient of 100.1×10⁻⁶/K, and the shears are engineering strains. The tensor's principal values are −27.5, 33.3, 94.4×10⁻⁶/K. Zero-point motion alone swells the static cell by 2.55% in volume. The heat capacity at constant pressure adds T·V·α·C·α, which is 0.0883 k per atom at 300 K.

| T (K) | γ = αBV/Cv | α along a (10⁻⁶/K) | along b | along c | α volume | Volume over the static one (%) | Cp (J/(K mol of atoms)) |
| --- | --- | --- | --- | --- | --- | --- | --- |
| 30 | 1.155 | 1.89 | −7.14 | 14.26 | 27.99 | 2.584 | 3.664 |
| 40 | 1.158 | 2.70 | −6.45 | 18.03 | 38.23 | 2.617 | 5.000 |
| 50 | 1.143 | 3.77 | −5.66 | 20.82 | 46.15 | 2.660 | 6.119 |
| 75 | 1.112 | 6.58 | −4.07 | 25.57 | 60.44 | 2.794 | 8.266 |
| 100 | 1.089 | 8.82 | −3.01 | 28.57 | 70.33 | 2.958 | 9.865 |
| 125 | 1.063 | 10.51 | −2.34 | 30.52 | 77.58 | 3.144 | 11.186 |
| 150 | 1.037 | 11.82 | −1.85 | 31.79 | 83.10 | 3.345 | 12.338 |
| 200 | 0.988 | 13.78 | −1.06 | 33.15 | 90.96 | 3.781 | 14.285 |
| 250 | 0.949 | 15.27 | −0.36 | 33.74 | 96.27 | 4.250 | 15.867 |
| 300 | 0.917 | 16.52 | 0.25 | 34.00 | 100.11 | 4.742 | 17.184 |
| 350 | 0.892 | 17.61 | 0.78 | 34.13 | 103.04 | 5.250 | 18.309 |

Under 30 K the mesh is too coarse for the few modes that count. By 400 K the strain from warming has passed 1.7% in the mean or 3% in one direction, and a theory of first order gives no value.

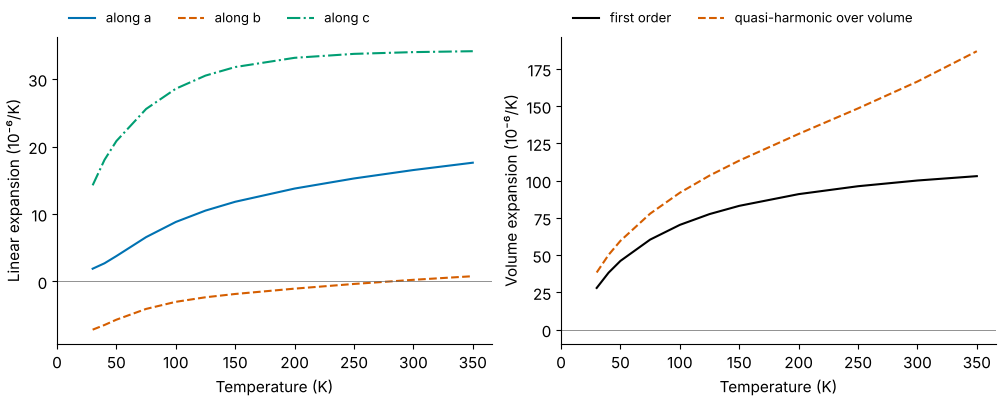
The coefficients of thermal expansion of S36, along the conventional cell's axes to first order (left) and of its volume (right). The first-order curves end before the strain from warming passes 1.7% in the mean or 3% in one direction. The quasi-harmonic curve ends where its least free energy leaves the volumes in the fit, or at 1,000 K.

#### The quasi-harmonic approximation over volume

At each of these volumes the cell's shape and the atoms were relaxed in the static potential, and the phonons were calculated again. Energies are in meV per atom, the static one being measured from the static minimum.

| Change (%) | Volume (Å³/atom) | Static energy | Static pressure (GPa) | Lowest mode (THz) | Mean (THz) | Phonons' free energy at 0 K | 300 K | 600 K | 900 K | In the fit |
| --- | --- | --- | --- | --- | --- | --- | --- | --- | --- | --- |
| −3.5 | 15.643 | 1.03 | 0.599 | 0.15 | 18.634 | 115.60 | 74.93 | −20.60 | −148.59 | yes |
| −2.0 | 15.886 | 0.33 | 0.327 | 0.15 | 18.528 | 114.94 | 73.75 | −22.55 | −151.37 | yes |
| −1.0 | 16.048 | 0.08 | 0.159 | 0.15 | 18.461 | 114.52 | 73.00 | −23.80 | −153.15 | yes |
| 0.0 | 16.210 | 0.00 | 0.000 | 0.15 | 18.396 | 114.12 | 72.28 | −24.99 | −154.85 | yes |
| 1.0 | 16.372 | 0.08 | −0.150 | 0.15 | 18.332 | 113.72 | 71.53 | −26.26 | −156.67 | yes |
| 2.0 | 16.534 | 0.30 | −0.291 | 0.15 | 18.273 | 113.36 | 70.85 | −27.39 | −158.29 | yes |
| 3.5 | 16.777 | 0.89 | −0.488 | 0.15 | 18.181 | 112.78 | 69.68 | −29.42 | −161.20 | yes |
| 5.0 | 17.021 | 1.77 | −0.666 | 0.14 | 18.093 | 112.24 | 68.55 | −31.35 | −163.99 | yes |
| 7.0 | 17.345 | 3.34 | −0.876 | 0.14 | 17.981 | 111.55 | 66.94 | −34.19 | −168.10 | yes |
| 9.5 | 17.750 | 5.85 | −1.105 | 0.14 | 17.853 | 110.75 | 65.40 | −36.81 | −171.86 | no |

Modes that are imaginary or under 0.1 THz are left out of the sums, and take their entropy with them. So the fit uses the longest run of volumes round the static one in which a real lowest mode keeps a third of its frequency, the share that is left out changes by under 0.05%, the cell relaxed, and the results lie on smooth curves.

The static energy is fitted by a third-order Birch–Murnaghan curve, which gives the calculated pressures within 0.01 GPa, and the phonons' free energy by a parabola, which misses it at 300 K by at most 0.053 meV per atom. Their sum F is least at the equilibrium volume. There B = V·∂²F/∂V², α = (∂s/∂V)/B with s the entropy, and Cp = Cv + T·V·B·α².

| T (K) | Volume (Å³/atom) | B (GPa) | α volume (10⁻⁶/K) | The same to first order | Cp (J/(K mol of atoms)) |
| --- | --- | --- | --- | --- | --- |
| 0 | 16.6320 | 14.5 | 0.0 | 0.0 | 0.000 |
| 50 | 16.6567 | 14.2 | 59.6 | 46.2 | 6.260 |
| 75 | 16.6852 | 14.0 | 77.9 | 60.4 | 8.414 |
| 100 | 16.7209 | 13.7 | 91.9 | 70.3 | 10.017 |
| 125 | 16.7618 | 13.4 | 103.4 | 77.6 | 11.339 |
| 150 | 16.8073 | 13.0 | 113.5 | 83.1 | 12.497 |
| 200 | 16.9107 | 12.4 | 131.4 | 91.0 | 14.471 |
| 250 | 17.0294 | 11.7 | 148.5 | 96.3 | 16.116 |
| 300 | 17.1639 | 10.9 | 166.5 | 100.1 | 17.550 |
| 350 | 17.3162 | 10.1 | 186.9 | 103.0 | 18.865 |

By 400 K the least free energy has left the volumes in the fit, and no value is given.

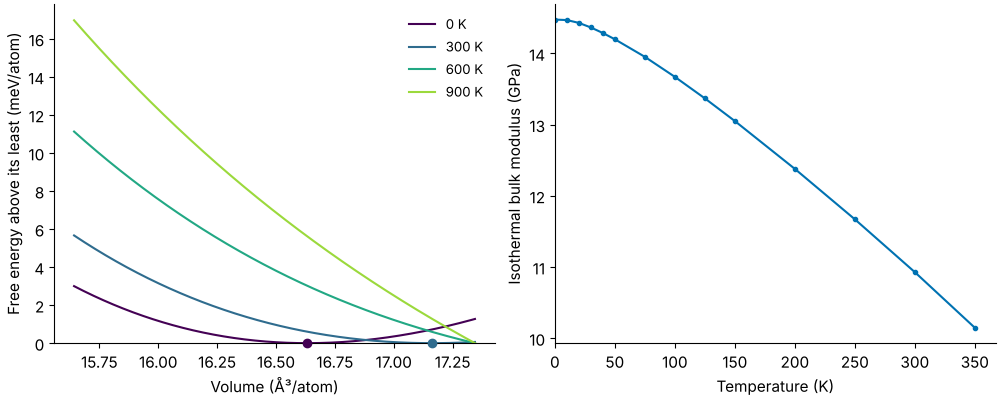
The fitted quasi-harmonic free energy of S36 against volume, each curve measured from its own lowest value, with a dot on each minimum that lies inside the range (left). The bulk modulus is the curvature at the minimum (right).

#### Error bars

The first-order calculation was repeated with a supercell of 240 atoms, a mesh of 6×4×4 and strains of ±1.0%. Its lowest mode is 0.18 THz. At 300 K the two runs give the following.

| Run | α along a (10⁻⁶/K) | along b | along c | α volume | γ = αBV/Cv | Static B (GPa) | Cp (J/(K mol of atoms)) | Entropy (J/(K mol of atoms)) |
| --- | --- | --- | --- | --- | --- | --- | --- | --- |
| Main | 16.52 | 0.25 | 34.00 | 100.11 | 0.92 | 15.44 | 17.18 | 24.36 |
| Repeated | 22.29 | 2.67 | 29.48 | 99.72 | 0.91 | 15.40 | 17.15 | 24.38 |

The fit over volume was repeated without an outer volume.

| Fit | B (GPa) | α volume (10⁻⁶/K) |
| --- | --- | --- |
| All volumes | 10.93 | 166.53 |
| Without the smallest | 10.22 | 183.22 |

The potential was tested against r²SCAN+rVV10 in a cell of 60 atoms of S36, at rest and with every atom moved at random by about 0.06 Å along each axis, one way and then the opposite way. The part of the forces that changes sign is harmonic, and the part that keeps its sign is anharmonic.

| Part | DFT's rms force (eV/Å) | The potential's over DFT's, by least squares | Rms miss |
| --- | --- | --- | --- |
| Harmonic | 0.9549 | 1.01 | 2% |
| Anharmonic | 0.3183 | 1.01 | 1% |

Scaling each set of constants to match DFT gives a further row. The expansion goes as the cubic constants over the square of the harmonic ones, γ as their plain ratio, B as the harmonic ones, and the entropy as −1.5R times their logarithm.

| Value | Source | Arithmetic | Change |
| --- | --- | --- | --- |
| Volume expansion, first order (10⁻⁶/K) | supercell, mesh and strain | 99.72 − 100.11 | −0.39 |
| Volume expansion, first order (10⁻⁶/K) | the two theories | 166.53 − 100.11 | 66.42 |
| Volume expansion, first order (10⁻⁶/K) | the potential against DFT | 100.11 × (1.01²/1.01 − 1) | 1.00 |
| Volume expansion, quasi-harmonic over volume (10⁻⁶/K) | the two theories | 100.11 − 166.53 | −66.42 |
| Volume expansion, quasi-harmonic over volume (10⁻⁶/K) | the fit's range | 183.22 − 166.53 | 16.69 |
| Volume expansion, quasi-harmonic over volume (10⁻⁶/K) | the potential against DFT | 166.53 × (1.01²/1.01 − 1) | 1.67 |
| Grüneisen parameter, αBV/Cv | supercell, mesh and strain | 0.91 − 0.92 | −0.01 |
| Grüneisen parameter, αBV/Cv | the two theories | 66.42 × 0.0092, which is BV/Cv in 10⁶ K | 0.61 |
| Grüneisen parameter, αBV/Cv | the potential against DFT | 0.92 × (1.01/1.01 − 1) | 0.00 |
| Cp (J/(K mol of atoms)) | supercell, mesh and strain | 17.15 − 17.18 | −0.03 |
| Cp (J/(K mol of atoms)) | the expansion's bar | 2 × 66.43/155.19 × 0.73, which is Cp − Cv; 155.19 is the sum of the principal expansions without their signs | 0.62 |
| Vibrational entropy (J/(K mol of atoms)) | supercell, mesh and strain | 24.38 − 24.36 | 0.02 |
| Vibrational entropy (J/(K mol of atoms)) | the potential against DFT | 1.5R × ln 1.01 | 0.12 |
| Static bulk modulus (GPa) | supercell, mesh and strain | 15.40 − 15.44 | −0.04 |
| Static bulk modulus (GPa) | the potential against DFT | 15.44 × (1/1.01 − 1) | −0.15 |
| Bulk modulus, quasi-harmonic over volume (GPa) | the fit's range | 10.22 − 10.93 | −0.71 |
| Bulk modulus, quasi-harmonic over volume (GPa) | the potential against DFT | 10.93 × (1/1.01 − 1) | −0.11 |

A value's bar is the root of the sum of the squares of its changes, and at least one in the last place that is printed.

### The polymorph's values

| At 300 K | Value | Error bar | The bar covers |
| --- | --- | --- | --- |
| Volume expansion, first order (10⁻⁶/K) | 100.1 | ±66.4 | supercell, mesh and strain; the two theories; the potential against DFT |
| Volume expansion, quasi-harmonic over volume (10⁻⁶/K) | 166.5 | ±68.5 | the two theories; the fit's range; the potential against DFT |
| Grüneisen parameter, αBV/Cv | 0.92 | ±0.61 | supercell, mesh and strain; the two theories; the potential against DFT |
| Cp (J/(K mol of atoms)) | 17.18 | ±0.62 | supercell, mesh and strain; the expansion's bar |
| Vibrational entropy (J/(K mol of atoms)) | 24.36 | ±0.12 | supercell, mesh and strain; the potential against DFT |
| Static bulk modulus (GPa) | 15.4 | ±0.2 | supercell, mesh and strain; the potential against DFT |
| Bulk modulus, quasi-harmonic over volume (GPa) | 10.9 | ±0.7 | the fit's range; the potential against DFT |
| Cp (J/(g K)) | 0.415 | ±0.015 | supercell, mesh and strain; the expansion's bar |
| Debye temperature of the hot limit, from the mean square frequency (K) | 1927 | not calculated | nothing |

The linear expansion of S36 at 300 K, to first order and in 10⁻⁶/K, is:

| Run | Along a | Along b | Along c | Least principal value | Middle | Greatest |
| --- | --- | --- | --- | --- | --- | --- |
| Main | 16.5 | 0.2 | 34.0 | −27.5 | 33.3 | 94.4 |
| Repeated with other settings | 22.3 | 2.7 | 29.5 | −21.1 | 29.2 | 91.6 |

As a test, six supercells were drawn from the harmonic phonons' own distribution of displacements, with zero-point motion. This is the rms force that the harmonic constants miss in them, as a share of the whole, at the first of 100, 300 and 600 K where it passes 40%. A large share need not shift an element's mean frequency much.

| T (K) | All atoms of S36 | H | Zn | Rb | Cs | Au |
| --- | --- | --- | --- | --- | --- | --- |
| 100 | 80% | 84% | 43% | 52% | 43% | 41% |

No bar covers anharmonicity beyond the quasi-harmonic level or the functional's error. The test against DFT enters only as overall ratios of the forces in a fixed cell, and strains nothing, so the potential's error can be far over these bars, most of all in the bulk modulus. For these phonons DFT's structure of S36 was relaxed afresh in the learned potential, which changed it by 0.4% in volume and up to 0.46 Å in an atom's place. The phonons are those of the result, which can differ from the search's structure too. In S36 80% of the rms force at 100 K isn't harmonic, so its values at that temperature and above are rough. No separate long-range electric term is added to the phonons, so the splitting of longitudinal from transverse optical modes is missing at Γ and rough near it. Values above room temperature assume that the phase survives.

The route over volume fits a parabola to the phonons' free energy and entropy. On the same volumes, other polynomials give:

| T (K) | Fit | Volume expansion (10⁻⁶/K) | Bulk modulus (GPa) |
| --- | --- | --- | --- |
| 300 | Parabola, as above | 166.5 | 10.9 |
| 300 | Cubic | 255.8 | 7.7 |
| 300 | Quartic | 195.6 | 9.8 |

So these quasi-harmonic values hang on the fit's order, which no bar covers. The higher orders also follow the noise more, so they don't replace the parabola's.

## Inelastic neutron scattering of polymorph S36

The phonons here are calculated in the learned interatomic potential that was used for the structure search.

A neutron that creates a phonon loses that phonon's energy, so the scattering at each momentum transfer Q maps the spectrum. For one mode of angular frequency ω and eigenvector e, the strength is |Σ b·exp(−Q·U·Q/2)·(Q·e)/√m|²·(n + 1)·ħ/(2ω). Σ runs over the primitive cell's N atoms, b is the natural element's coherent scattering length in pymatgen's table, U the atom's mean square displacement, m its mass and n the mode's occupation. The dynamical matrix is taken at Q with the atoms' positions in its phases, so e already holds the phase factor through which the atoms interfere. S(Q, E) is the sum of the strengths in an energy bin, averaged over the directions of Q, and divided by N and by the bin's width. Modes under 0.1 THz are left out.

### Polymorph S36

The phonons are the learned potential's, from a supercell of 360 atoms. In each of 40 shells of Q, 0.25 1/Å thick, 100 vectors were drawn at random. The table gives S(Q, E) in thousandths of fm² per meV and atom, averaged over ranges of Q in 1/Å. Empty rows are skipped. Below the optical modes the scattering comes from few of the vectors, and is the least sure. Warming fills the low modes, but its thermal factor also weakens every one-phonon line, so the warm spectrum can lie under the cold one at high energies.

| Energy (meV) | 20 K, Q 0 to 2 | 20 K, Q 2 to 4 | 20 K, Q 4 to 6 | 20 K, Q 6 to 8 | 20 K, Q 8 to 10 | 300 K, Q 2 to 10 |
| --- | --- | --- | --- | --- | --- | --- |
| 0.0 to 2.6 | 3.3 | 26.5 | 50.5 | 81.0 | 117.1 | 233.3 |
| 2.6 to 5.2 | 11.1 | 74.6 | 129.3 | 220.2 | 271.3 | 369.3 |
| 5.2 to 7.7 | 10.4 | 61.1 | 108.9 | 182.8 | 248.0 | 203.8 |
| 7.7 to 10.3 | 9.3 | 55.6 | 87.4 | 141.8 | 190.7 | 129.3 |
| 10.3 to 12.9 | 11.3 | 59.4 | 58.6 | 76.3 | 89.4 | 60.3 |
| 12.9 to 15.5 | 0.5 | 5.4 | 10.8 | 19.8 | 26.7 | 15.0 |
| 15.5 to 18.1 | 7.4 | 27.8 | 33.9 | 51.4 | 69.4 | 35.3 |
| 18.1 to 20.7 | 7.6 | 21.7 | 15.8 | 16.0 | 16.3 | 9.8 |
| 20.7 to 23.2 | 11.4 | 45.3 | 38.3 | 42.9 | 47.6 | 25.3 |
| 23.2 to 25.8 | 12.9 | 39.3 | 39.4 | 41.2 | 50.3 | 22.9 |
| 28.4 to 31.0 | 3.6 | 14.5 | 12.0 | 6.1 | 2.3 | 3.9 |
| 31.0 to 33.6 | 7.2 | 25.7 | 19.8 | 10.0 | 5.4 | 5.8 |
| 33.6 to 36.1 | 3.0 | 11.3 | 9.1 | 5.1 | 3.2 | 2.6 |
| 36.1 to 38.7 | 13.0 | 43.6 | 31.8 | 22.7 | 15.1 | 10.4 |
| 38.7 to 41.3 | 3.6 | 19.8 | 25.9 | 21.9 | 14.5 | 8.2 |
| 41.3 to 43.9 | 6.0 | 23.2 | 31.2 | 24.2 | 13.9 | 8.5 |
| 43.9 to 46.5 | 2.8 | 14.9 | 24.4 | 23.0 | 14.4 | 8.0 |
| 46.5 to 49.1 | 2.0 | 14.5 | 23.9 | 21.0 | 13.7 | 7.4 |
| 49.1 to 51.6 | 1.6 | 13.6 | 23.8 | 19.1 | 10.9 | 6.0 |
| 51.6 to 54.2 | 2.9 | 18.7 | 30.9 | 27.9 | 17.7 | 9.6 |
| 54.2 to 56.8 | 2.0 | 14.9 | 25.7 | 23.0 | 11.5 | 6.2 |
| 56.8 to 59.4 | 1.4 | 10.6 | 20.1 | 16.0 | 7.2 | 3.8 |
| 59.4 to 62.0 | 2.4 | 14.6 | 26.8 | 22.3 | 13.6 | 7.4 |
| 62.0 to 64.5 | 0.6 | 4.1 | 8.1 | 6.3 | 3.2 | 1.7 |
| 64.5 to 67.1 | 3.6 | 20.2 | 36.5 | 34.9 | 23.6 | 11.5 |
| 67.1 to 69.7 | 1.2 | 6.1 | 11.0 | 10.5 | 6.9 | 3.6 |
| 69.7 to 72.3 | 2.2 | 13.5 | 22.9 | 22.3 | 15.5 | 8.0 |
| 72.3 to 74.9 | 1.7 | 12.4 | 22.6 | 21.6 | 15.0 | 8.0 |
| 74.9 to 77.5 | 3.2 | 19.7 | 37.0 | 36.0 | 25.6 | 13.8 |
| 77.5 to 80.0 | 3.5 | 18.3 | 33.9 | 34.5 | 26.1 | 13.7 |
| 80.0 to 82.6 | 3.2 | 14.6 | 25.5 | 28.1 | 21.4 | 10.9 |
| 82.6 to 85.2 | 1.7 | 9.2 | 17.0 | 16.7 | 13.9 | 6.9 |
| 85.2 to 87.8 | 0.5 | 2.5 | 4.5 | 4.2 | 3.5 | 1.9 |
| 87.8 to 90.4 | 1.0 | 4.9 | 8.3 | 9.4 | 7.3 | 3.6 |
| 90.4 to 92.9 | 3.2 | 14.2 | 24.6 | 28.0 | 21.1 | 10.4 |
| 92.9 to 95.5 | 0.1 | 0.3 | 0.6 | 0.8 | 0.5 | 0.3 |
| 100.7 to 103.3 | 1.5 | 7.8 | 14.4 | 16.3 | 12.9 | 5.8 |
| 103.3 to 105.9 | 1.8 | 9.0 | 16.0 | 18.2 | 14.5 | 6.5 |
| 126.5 to 129.1 | 0.7 | 3.7 | 6.6 | 7.9 | 7.1 | 3.0 |
| 129.1 to 131.7 | 1.2 | 6.0 | 12.3 | 14.1 | 11.8 | 5.4 |
| 131.7 to 134.3 | 0.7 | 4.3 | 8.7 | 10.6 | 8.9 | 3.7 |
| 136.8 to 139.4 | 0.3 | 1.3 | 3.4 | 3.9 | 3.0 | 1.3 |
| 139.4 to 142.0 | 1.4 | 7.1 | 15.3 | 17.1 | 15.6 | 6.2 |
| 142.0 to 144.6 | 0.8 | 4.1 | 8.1 | 9.6 | 8.9 | 3.4 |
| 147.2 to 149.7 | 1.1 | 6.3 | 11.6 | 14.9 | 13.7 | 5.7 |
| 149.7 to 152.3 | 1.2 | 6.3 | 14.4 | 15.1 | 14.5 | 6.2 |
| 157.5 to 160.1 | 0.5 | 2.9 | 5.7 | 7.4 | 7.0 | 2.7 |
| 160.1 to 162.6 | 1.0 | 5.9 | 11.4 | 14.5 | 14.1 | 5.5 |
| 162.6 to 165.2 | 0.5 | 3.0 | 5.7 | 6.9 | 6.8 | 2.7 |
| 185.9 to 188.5 | 0.9 | 4.6 | 9.8 | 12.1 | 10.9 | 4.3 |
| 188.5 to 191.0 | 0.4 | 2.4 | 4.6 | 5.9 | 5.1 | 2.0 |
| 191.0 to 193.6 | 0.4 | 2.4 | 4.9 | 6.1 | 5.2 | 2.2 |
| 193.6 to 196.2 | 0.9 | 4.6 | 9.5 | 13.0 | 11.1 | 4.4 |
| 196.2 to 198.8 | 1.3 | 8.4 | 16.2 | 20.6 | 17.7 | 6.9 |
| 198.8 to 201.4 | 0.6 | 3.9 | 7.1 | 9.3 | 7.4 | 2.6 |
| 201.4 to 204.0 | 0.4 | 2.1 | 4.2 | 5.3 | 3.9 | 1.4 |
| 211.7 to 214.3 | 0.9 | 4.7 | 8.6 | 10.3 | 8.9 | 3.1 |
| 214.3 to 216.9 | 0.4 | 2.0 | 3.7 | 4.3 | 3.3 | 1.3 |
| 216.9 to 219.4 | 0.4 | 2.2 | 4.1 | 4.9 | 3.9 | 1.4 |
| 529.3 to 531.8 | 0.1 | 1.4 | 2.9 | 1.5 | 0.2 | 0.4 |
| 531.8 to 534.4 | 0.2 | 3.2 | 5.2 | 2.2 | 0.4 | 0.5 |

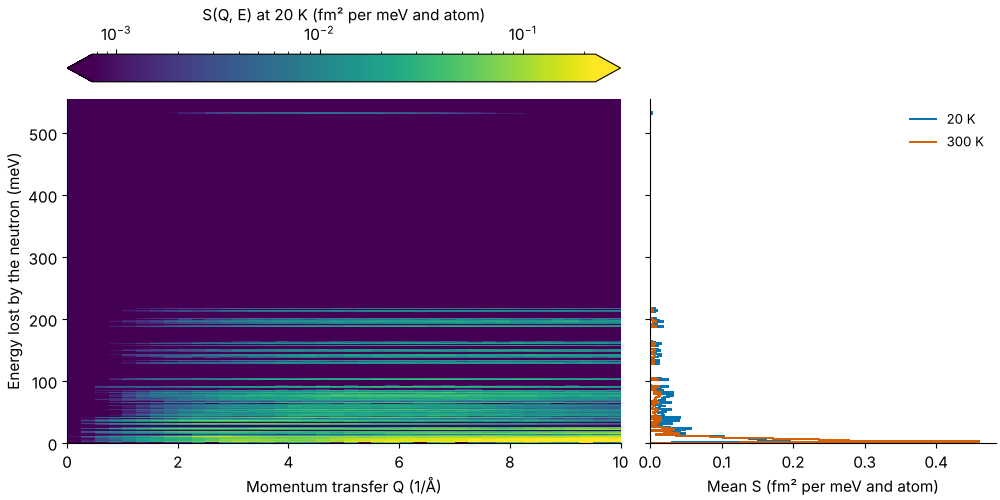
The coherent one-phonon scattering by a powder of S36 at 20 K (left, on a logarithmic scale), and its mean over Q from 2 to 10 1/Å at two temperatures (right). The speckle comes from sampling 100 vectors in each shell of Q.

These are the peaks of the mean spectrum at 20 K. A peak is a bin, 1.29 meV wide, that stands over three combined standard errors above the dip between it and any higher one. The search starts after the first bin that lies wholly above 0.1 THz, and at most the ten highest are listed.

| Energy (meV) | THz | S (fm² per meV and atom) | Standard error of S over ten batches of directions |
| --- | --- | --- | --- |
| 3.2 | 0.78 | 0.1963 | ±0.0038 |
| 5.8 | 1.40 | 0.1619 | ±0.0016 |
| 16.1 | 3.90 | 0.0496 | ±0.0009 |
| 23.9 | 5.77 | 0.0576 | ±0.0006 |
| 36.8 | 8.90 | 0.0412 | ±0.0005 |
| 42.0 | 10.14 | 0.0414 | ±0.0006 |
| 53.6 | 12.95 | 0.0313 | ±0.0009 |
| 76.8 | 18.57 | 0.0322 | ±0.0006 |
| 79.4 | 19.20 | 0.0324 | ±0.0003 |
| 82.0 | 19.82 | 0.0319 | ±0.0005 |

### Limits

As a test, six supercells were drawn from the harmonic phonons' own distribution of displacements, with zero-point motion. This is the rms force that the harmonic constants miss in them, as a share of the whole, at the first of 100, 300 and 600 K where it passes 40%. A large share need not shift an element's mean frequency much.

| T (K) | All atoms of S36 | H | Zn | Rb | Cs | Au |
| --- | --- | --- | --- | --- | --- | --- |
| 100 | 80% | 84% | 43% | 52% | 43% | 41% |

The bars cover the sampling alone. Incoherent scattering, absorption, scattering by several phonons and the modes' widths are left out, as is which Q and E an instrument can reach. For these phonons DFT's structure of S36 was relaxed afresh in the learned potential, which changed it by 0.4% in volume and up to 0.46 Å in an atom's place. The phonons are those of the result, which can differ from the search's structure too. In S36 80% of the rms force at 100 K isn't harmonic, so its values at that temperature and above are rough. No separate long-range electric term is added to the phonons, so the splitting of longitudinal from transverse optical modes is missing at Γ and rough near it. Ordinary hydrogen scatters mostly incoherently, so a measured spectrum would follow its own motion instead.

## Powder patterns and thermal motion of polymorph S36

DFT here is VASP in r²SCAN+rVV10.

The phonons here are calculated in the learned interatomic potential that was used for the structure search.

A powder pattern is how a laboratory would recognise the phase. The lines' places follow from the cell by Bragg's law, λ = 2d sin θ, and their strengths from the structure factor F = Σ f·exp(−2π² g·U·g)·exp(2πi g·r), summed over the atoms. Here g is the reciprocal vector of length 1/d, r an atom's place, U its tensor of mean square displacements, and f its scattering strength. For X-rays f starts at the atomic number and falls with sin θ/λ, and for neutrons it's a fixed length, which doesn't grow with the atomic number. Both come from standard tables for neutral, natural atoms. The wavelength is set to λ = 1.5406 Å (copper Kα₁) throughout.

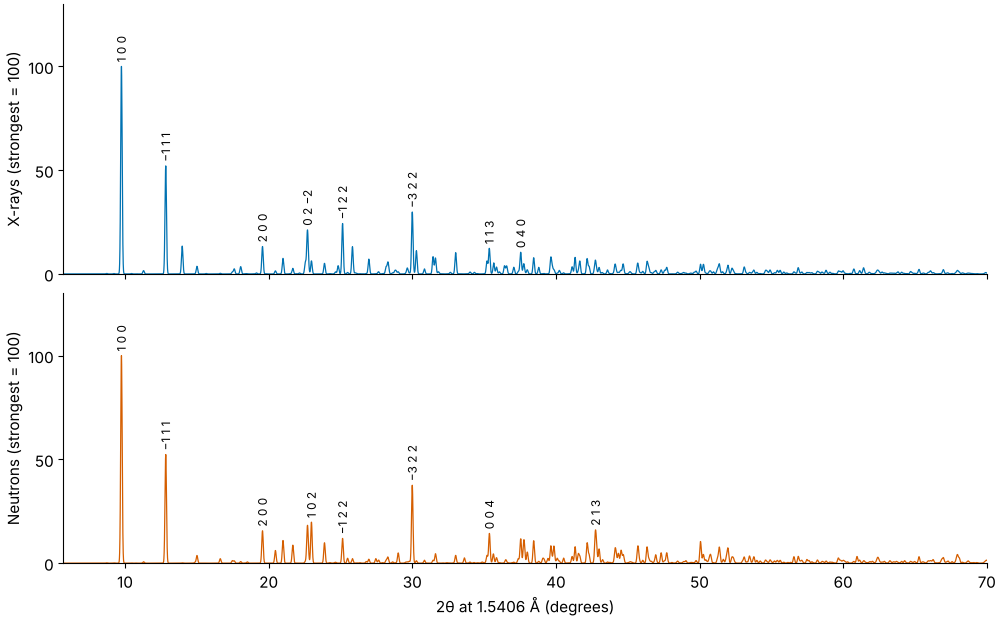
The calculated powder pattern of S36, for X-rays (top) and neutrons (bottom). Lines are given a full width of 0.12°, and some strong peaks are labelled, in the conventional cell of S36, by the reflection that adds the most at their top.

### Polymorph S36

DFT's static cell, in P1, has a = 10.075, b = 10.238 and c = 10.802 Å, with α = 95.6°, β = 108.5° and γ = 109.7°. The thermal strain comes from the learned potential's phonons in twelve strained cells. To first order it is the elastic compliance times Σ E·γ/V, where E is a mode's energy with its zero-point part, γ its Grüneisen tensor and V the volume. At 300 K that gives 1.37%, 0.41% and 1.22% along a, b and c. The cell then has a = 10.218, b = 10.283 and c = 10.933 Å, with α = 95.3°, β = 108.4° and γ = 107.8°, which is 4.8% larger in volume. The fractional coordinates are left as DFT's.

#### Thermal motion

An atom of mass m has U = Σ E·e·e*/(m·ω²), averaged over the mesh's wave vectors and summed over the branches, where E is a mode's energy with its zero-point part and e the atom's part of its eigenvector. These come from the learned potential's harmonic phonons, on a mesh of 6×6×6. A finite mesh misses a little of the longest waves' motion. At 300 K the distinct sites have the following, in Å², with B = 8π²U for the mean.

| Element and Wyckoff letter | x | y | z | Least U | Middle | Greatest | Mean U | B |
| --- | --- | --- | --- | --- | --- | --- | --- | --- |
| H a | 0.6859 | 0.6160 | 0.9680 | 0.0866 | 0.1612 | 0.2131 | 0.1536 | 12.13 |
| H a | 0.4851 | 0.3406 | 0.9459 | 0.0920 | 0.1188 | 0.1987 | 0.1365 | 10.78 |
| H a | 0.5412 | 0.2287 | 0.2393 | 0.0543 | 0.0768 | 0.9719 | 0.3677 | 29.03 |
| H a | 0.4353 | 0.3813 | 0.9244 | 0.0741 | 0.0996 | 0.1704 | 0.1147 | 9.06 |
| H a | 0.6454 | 0.6654 | 0.9522 | 0.1107 | 0.1753 | 0.2172 | 0.1677 | 13.24 |
| H a | 0.5987 | 0.2450 | 0.2064 | 0.0571 | 0.0821 | 0.7736 | 0.3043 | 24.02 |
| H a | 0.6807 | 0.1677 | 0.0245 | 0.0285 | 0.0395 | 0.0536 | 0.0406 | 3.20 |
| H a | 0.7435 | 0.3839 | 0.9010 | 0.0263 | 0.0363 | 0.0708 | 0.0445 | 3.51 |
| H a | 0.8120 | 0.9966 | 0.9436 | 0.0354 | 0.0451 | 0.0745 | 0.0516 | 4.08 |
| H a | 0.4216 | 0.3032 | 0.3800 | 0.0291 | 0.0393 | 0.0587 | 0.0424 | 3.34 |
| H a | 0.3576 | 0.1018 | 0.5190 | 0.0265 | 0.0365 | 0.0677 | 0.0436 | 3.44 |
| H a | 0.3005 | 0.9794 | 0.9604 | 0.0371 | 0.0416 | 0.0878 | 0.0555 | 4.38 |
| H a | 0.8285 | 0.5980 | 0.7435 | 0.0240 | 0.0372 | 0.1354 | 0.0655 | 5.17 |
| H a | 0.7959 | 0.4480 | 0.1748 | 0.0273 | 0.0693 | 0.1137 | 0.0701 | 5.53 |
| H a | 0.8685 | 0.2741 | 0.7594 | 0.0293 | 0.0445 | 0.0568 | 0.0435 | 3.44 |
| H a | 0.2728 | 0.9159 | 0.6885 | 0.0245 | 0.0378 | 0.1089 | 0.0571 | 4.51 |
| H a | 0.2984 | 0.5035 | 0.7574 | 0.0272 | 0.0728 | 0.1205 | 0.0735 | 5.80 |
| H a | 0.2276 | 0.2188 | 0.6504 | 0.0289 | 0.0436 | 0.0547 | 0.0424 | 3.35 |
| H a | 0.6618 | 0.1014 | 0.4765 | 0.0742 | 0.1538 | 0.1784 | 0.1355 | 10.70 |
| H a | 0.4835 | 0.8347 | 0.4506 | 0.1022 | 0.1789 | 0.2394 | 0.1735 | 13.70 |
| H a | 0.5057 | 0.7328 | 0.7114 | 0.0575 | 0.0827 | 0.5193 | 0.2198 | 17.36 |
| H a | 0.4352 | 0.8766 | 0.4288 | 0.0768 | 0.1737 | 0.2127 | 0.1544 | 12.19 |
| H a | 0.6146 | 0.1439 | 0.4529 | 0.0957 | 0.1592 | 0.2536 | 0.1695 | 13.38 |
| H a | 0.5582 | 0.7418 | 0.6737 | 0.0570 | 0.0810 | 0.5547 | 0.2309 | 18.23 |
| H a | 0.6835 | 0.7027 | 0.5377 | 0.0287 | 0.0404 | 0.0584 | 0.0425 | 3.36 |
| H a | 0.7512 | 0.8799 | 0.3808 | 0.0261 | 0.0357 | 0.0569 | 0.0396 | 3.12 |
| H a | 0.7917 | 0.5053 | 0.4748 | 0.0391 | 0.0419 | 0.0957 | 0.0589 | 4.65 |
| H a | 0.4145 | 0.7945 | 0.8787 | 0.0287 | 0.0399 | 0.0575 | 0.0420 | 3.32 |
| H a | 0.3463 | 0.6015 | 0.0214 | 0.0250 | 0.0360 | 0.0741 | 0.0450 | 3.56 |
| H a | 0.3009 | 0.4764 | 0.4686 | 0.0372 | 0.0404 | 0.0905 | 0.0560 | 4.42 |
| H a | 0.8319 | 0.0516 | 0.2125 | 0.0251 | 0.0374 | 0.1025 | 0.0550 | 4.34 |
| H a | 0.8026 | 0.9989 | 0.6393 | 0.0272 | 0.0666 | 0.1121 | 0.0686 | 5.42 |
| H a | 0.8913 | 0.7673 | 0.2556 | 0.0292 | 0.0434 | 0.0501 | 0.0409 | 3.23 |
| H a | 0.2692 | 0.4313 | 0.1995 | 0.0239 | 0.0388 | 0.1121 | 0.0582 | 4.60 |
| H a | 0.3109 | 0.0153 | 0.2514 | 0.0274 | 0.0677 | 0.1135 | 0.0695 | 5.49 |
| H a | 0.2214 | 0.7220 | 0.1554 | 0.0295 | 0.0428 | 0.0591 | 0.0438 | 3.46 |
| Zn a | 0.8353 | 0.1191 | 0.0617 | 0.0162 | 0.0196 | 0.0314 | 0.0224 | 1.77 |
| Zn a | 0.7989 | 0.3490 | 0.0559 | 0.0167 | 0.0256 | 0.0292 | 0.0238 | 1.88 |
| Zn a | 0.9206 | 0.4024 | 0.8848 | 0.0169 | 0.0182 | 0.0242 | 0.0197 | 1.56 |
| Zn a | 0.2682 | 0.8540 | 0.8406 | 0.0157 | 0.0197 | 0.0344 | 0.0233 | 1.84 |
| Zn a | 0.1799 | 0.0869 | 0.5302 | 0.0170 | 0.0180 | 0.0243 | 0.0198 | 1.56 |
| Zn a | 0.3032 | 0.1251 | 0.3588 | 0.0175 | 0.0246 | 0.0304 | 0.0242 | 1.91 |
| Zn a | 0.8297 | 0.6428 | 0.5839 | 0.0151 | 0.0197 | 0.0394 | 0.0247 | 1.95 |
| Zn a | 0.8082 | 0.8739 | 0.5462 | 0.0174 | 0.0232 | 0.0321 | 0.0242 | 1.91 |
| Zn a | 0.9314 | 0.8986 | 0.3740 | 0.0167 | 0.0183 | 0.0233 | 0.0194 | 1.53 |
| Zn a | 0.2698 | 0.3557 | 0.3462 | 0.0162 | 0.0197 | 0.0341 | 0.0233 | 1.84 |
| Zn a | 0.1725 | 0.5869 | 0.0374 | 0.0162 | 0.0180 | 0.0248 | 0.0196 | 1.55 |
| Zn a | 0.2888 | 0.6182 | 0.8591 | 0.0169 | 0.0258 | 0.0297 | 0.0242 | 1.91 |
| Rb a | 0.5904 | 0.0492 | 0.7321 | 0.0232 | 0.0314 | 0.0371 | 0.0306 | 2.42 |
| Rb a | 0.5143 | 0.4326 | 0.6789 | 0.0223 | 0.0329 | 0.0365 | 0.0306 | 2.41 |
| Rb a | 0.0052 | 0.8454 | 0.0532 | 0.0274 | 0.0307 | 0.0518 | 0.0366 | 2.89 |
| Rb a | 0.5123 | 0.9292 | 0.1728 | 0.0227 | 0.0317 | 0.0353 | 0.0299 | 2.36 |
| Cs a | 0.1163 | 0.1563 | 0.8690 | 0.0244 | 0.0299 | 0.0543 | 0.0362 | 2.86 |
| Cs a | 0.9774 | 0.3257 | 0.5385 | 0.0264 | 0.0303 | 0.0656 | 0.0408 | 3.22 |
| Cs a | 0.1195 | 0.6478 | 0.3777 | 0.0242 | 0.0304 | 0.0582 | 0.0376 | 2.97 |
| Cs a | 0.5875 | 0.5518 | 0.2337 | 0.0189 | 0.0298 | 0.0351 | 0.0279 | 2.20 |
| Au a | 0.0304 | 0.1287 | 0.2876 | 0.0128 | 0.0172 | 0.0211 | 0.0171 | 1.35 |
| Au a | 0.0747 | 0.8582 | 0.6197 | 0.0131 | 0.0168 | 0.0216 | 0.0172 | 1.36 |
| Au a | 0.0237 | 0.6355 | 0.8006 | 0.0127 | 0.0165 | 0.0228 | 0.0173 | 1.37 |
| Au a | 0.0725 | 0.3530 | 0.1218 | 0.0127 | 0.0162 | 0.0209 | 0.0166 | 1.31 |

| T (K) | Mean U of H | Mean U of Zn | Mean U of Rb | Mean U of Cs | Mean U of Au |
| --- | --- | --- | --- | --- | --- |
| 0 | 0.0364 | 0.0027 | 0.0035 | 0.0029 | 0.0015 |
| 100 | 0.0500 | 0.0080 | 0.0111 | 0.0121 | 0.0059 |
| 200 | 0.0733 | 0.0151 | 0.0214 | 0.0238 | 0.0114 |
| 300 | 0.0994 | 0.0224 | 0.0319 | 0.0356 | 0.0170 |
| 400 | 0.1269 | 0.0297 | 0.0425 | 0.0474 | 0.0227 |
| 600 | 0.1835 | 0.0445 | 0.0636 | 0.0711 | 0.0340 |
| 900 | 0.2704 | 0.0666 | 0.0953 | 0.1066 | 0.0509 |

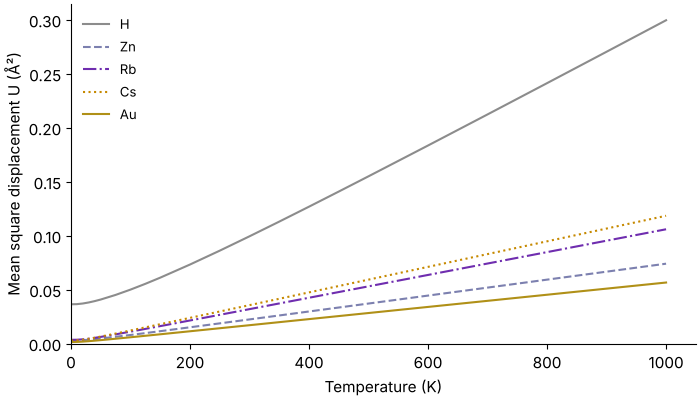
The harmonic mean square displacement along one direction in S36, averaged over directions and over each element's atoms. What remains at 0 K is zero-point motion.

#### The strongest X-ray line, worked through

For 1 0 0, d = 9.0645 Å, so 2θ = 9.75° and sin θ/λ = 0.0552 per Å. Each element's sum is over its atoms in the calculated cell of 60, and holds their phases and thermal factors.

| Element | f (electrons) | Sum, real part | Imaginary part |
| --- | --- | --- | --- |
| H | 0.95 | −10.631 | −3.666 |
| Zn | 29.29 | 3.509 | 1.163 |
| Rb | 35.78 | −1.831 | −0.668 |
| Cs | 53.27 | 1.589 | 0.675 |
| Au | 77.72 | 3.746 | 1.225 |

Adding f times each sum gives |F| = 425.8 electrons. The line's strength is |F|² times the number of equivalent reflections, 2, times the Lorentz and polarisation factor (1 + cos²2θ)/(sin²θ·cos θ) = 274.0. Neutrons have the same form without the factor 1 + cos²2θ.

#### Lines

From 2θ = 3.1° to 70°, 162 distinct reflections reach 1% of the strongest for X-rays or for neutrons. These are the 150 strongest. Reflections that overlap are listed apart.

| h k l | d (Å) | 2θ (°) | Equivalents | X-ray F (electrons) | X-ray strength (strongest = 100) | Neutron F (fm) | Neutron strength (strongest = 100) |
| --- | --- | --- | --- | --- | --- | --- | --- |
| 1 0 0 | 9.0645 | 9.75 | 2 | 425.8 | 100.0 | 88.6 | 100.0 |
| 0 1 −1 | 7.8309 | 11.29 | 2 | 62.7 | 1.6 | 8.3 | 0.7 |
| −1 1 1 | 6.8920 | 12.83 | 2 | 405.7 | 52.1 | 84.2 | 52.3 |
| 0 1 1 | 6.3293 | 13.98 | 2 | 224.7 | 13.4 | 4.9 | 0.2 |
| 1 1 −1 | 5.8975 | 15.01 | 2 | 126.7 | 3.7 | 26.1 | 3.7 |
| 1 0 −2 | 5.3260 | 16.63 | 2 | 40.4 | 0.3 | 22.0 | 2.1 |
| 0 0 2 | 5.0710 | 17.47 | 2 | 74.9 | 0.9 | 17.2 | 1.2 |
| 1 −2 0 | 5.0336 | 17.61 | 2 | 121.5 | 2.5 | 16.5 | 1.1 |
| −2 1 1 | 4.9097 | 18.05 | 2 | 149.1 | 3.5 | 14.2 | 0.8 |
| 2 0 0 | 4.5322 | 19.57 | 2 | 314.2 | 13.2 | 69.6 | 15.6 |
| 1 1 1 | 4.3350 | 20.47 | 2 | 110.3 | 1.5 | 45.5 | 6.1 |
| 2 0 −2 | 4.2273 | 21.00 | 2 | 254.9 | 7.5 | 62.3 | 10.9 |
| 2 −2 0 | 4.0953 | 21.68 | 2 | 156.7 | 2.7 | 57.3 | 8.7 |
| 2 −1 1 | 3.9393 | 22.55 | 2 | 232.0 | 5.4 | 17.3 | 0.7 |
| 0 2 −2 | 3.9154 | 22.69 | 2 | 418.0 | 17.2 | 77.3 | 14.4 |
| 2 1 −1 | 3.9062 | 22.75 | 2 | 254.6 | 6.3 | 48.9 | 5.8 |
| 1 0 2 | 3.8673 | 22.98 | 2 | 256.8 | 6.3 | 91.6 | 19.8 |
| 1 2 0 | 3.7222 | 23.89 | 2 | 241.1 | 5.1 | 67.0 | 9.8 |
| 1 2 −2 | 3.5818 | 24.84 | 2 | 221.1 | 4.0 | 3.8 | 0.0 |
| −1 2 2 | 3.5386 | 25.15 | 2 | 554.0 | 24.3 | 77.6 | 11.9 |
| 1 1 −3 | 3.4907 | 25.50 | 2 | 95.9 | 0.7 | 34.9 | 2.4 |
| −2 2 2 | 3.4460 | 25.83 | 2 | 418.9 | 13.1 | 34.0 | 2.2 |
| −1 1 3 | 3.3027 | 26.98 | 2 | 323.6 | 7.1 | 33.2 | 1.9 |
| 0 3 −1 | 3.2452 | 27.46 | 2 | 32.0 | 0.1 | 35.6 | 2.1 |
| −2 1 3 | 3.2224 | 27.66 | 2 | 111.0 | 0.8 | 28.8 | 1.4 |
| 0 2 2 | 3.1647 | 28.18 | 2 | 227.9 | 3.2 | 28.3 | 1.3 |
| −1 3 1 | 3.1520 | 28.29 | 2 | 256.6 | 4.1 | 41.1 | 2.7 |
| 3 0 −2 | 3.1465 | 28.34 | 2 | 193.0 | 2.3 | 16.0 | 0.4 |
| 3 −2 0 | 3.0990 | 28.78 | 2 | 148.8 | 1.3 | 7.6 | 0.1 |
| −2 3 1 | 3.0900 | 28.87 | 2 | 149.7 | 1.3 | 8.3 | 0.1 |
| 2 1 1 | 3.0743 | 29.02 | 2 | 132.1 | 1.0 | 57.0 | 4.9 |
| 2 −3 1 | 3.0099 | 29.66 | 2 | 219.0 | 2.7 | 19.7 | 0.6 |
| 2 −2 2 | 2.9773 | 29.99 | 2 | 370.3 | 7.5 | 78.9 | 8.8 |
| −3 2 2 | 2.9761 | 30.00 | 2 | 621.6 | 21.0 | 142.8 | 28.9 |
| 1 −1 3 | 2.9731 | 30.03 | 2 | 184.5 | 1.8 | 7.7 | 0.1 |
| 2 2 −2 | 2.9487 | 30.29 | 2 | 458.5 | 11.2 | 28.5 | 1.1 |
| 2 0 2 | 2.8966 | 30.84 | 2 | 217.7 | 2.4 | 32.4 | 1.4 |
| 1 3 −1 | 2.8426 | 31.45 | 2 | 409.5 | 8.3 | 32.7 | 1.4 |
| 3 −1 1 | 2.8282 | 31.61 | 2 | 376.6 | 6.9 | 40.2 | 2.1 |
| 2 2 0 | 2.8279 | 31.61 | 2 | 103.8 | 0.5 | 38.6 | 1.9 |
| 1 0 −4 | 2.7105 | 33.02 | 2 | 482.0 | 10.3 | 56.3 | 3.7 |
| 2 0 −4 | 2.6630 | 33.63 | 2 | 19.2 | 0.0 | 47.0 | 2.5 |
| 1 −4 0 | 2.5477 | 35.20 | 2 | 390.4 | 5.9 | 57.3 | 3.5 |
| −4 1 1 | 2.5369 | 35.35 | 2 | 207.2 | 1.6 | 14.5 | 0.2 |
| 1 1 3 | 2.5363 | 35.36 | 2 | 429.0 | 7.0 | 59.7 | 3.7 |
| 0 0 4 | 2.5355 | 35.37 | 2 | 310.1 | 3.7 | 99.6 | 10.3 |
| 2 −4 0 | 2.5168 | 35.64 | 2 | 55.5 | 0.1 | 62.8 | 4.0 |
| 1 −3 3 | 2.5149 | 35.67 | 2 | 373.4 | 5.2 | 20.5 | 0.4 |
| 1 3 −3 | 2.5019 | 35.86 | 2 | 297.9 | 3.3 | 50.8 | 2.6 |
| 0 2 −4 | 2.4650 | 36.42 | 2 | 328.5 | 3.9 | 9.0 | 0.1 |
| −4 2 2 | 2.4548 | 36.58 | 2 | 303.6 | 3.3 | 4.4 | 0.0 |
| 3 0 −4 | 2.4235 | 37.06 | 2 | 271.4 | 2.5 | 21.4 | 0.4 |
| 4 −2 0 | 2.4045 | 37.37 | 2 | 91.8 | 0.3 | 42.0 | 1.7 |
| 0 4 0 | 2.3932 | 37.55 | 2 | 539.7 | 9.7 | 109.5 | 11.2 |
| 3 2 −2 | 2.3809 | 37.75 | 2 | 353.5 | 4.1 | 88.4 | 7.2 |
| −2 3 3 | 2.3778 | 37.80 | 2 | 137.6 | 0.6 | 65.8 | 4.0 |
| 2 3 −1 | 2.3776 | 37.81 | 2 | 141.4 | 0.7 | 41.6 | 1.6 |
| −4 1 3 | 2.3664 | 37.99 | 2 | 212.7 | 1.5 | 58.8 | 3.2 |
| 0 4 −2 | 2.3644 | 38.03 | 2 | 138.2 | 0.6 | 51.7 | 2.4 |
| 3 1 1 | 2.3393 | 38.45 | 2 | 337.6 | 3.6 | 19.5 | 0.3 |
| 2 2 −4 | 2.3392 | 38.45 | 2 | 364.4 | 4.2 | 108.0 | 10.4 |
| 3 −4 0 | 2.3186 | 38.81 | 2 | 263.7 | 2.2 | 17.0 | 0.3 |
| −1 3 3 | 2.3027 | 39.09 | 2 | 46.6 | 0.1 | 47.2 | 1.9 |
| −3 3 3 | 2.2973 | 39.18 | 2 | 75.1 | 0.2 | 40.2 | 1.4 |
| 1 −2 4 | 2.2821 | 39.45 | 2 | 25.0 | 0.0 | 46.1 | 1.8 |
| 2 −4 2 | 2.2719 | 39.64 | 2 | 176.5 | 0.9 | 37.4 | 1.2 |
| 2 −3 3 | 2.2715 | 39.65 | 2 | 478.8 | 6.8 | 90.4 | 6.9 |
| 4 0 0 | 2.2661 | 39.74 | 2 | 325.9 | 3.1 | 44.5 | 1.7 |
| 3 0 2 | 2.2597 | 39.86 | 2 | 256.3 | 1.9 | 98.2 | 8.1 |
| −1 2 4 | 2.2472 | 40.09 | 2 | 107.7 | 0.3 | 52.4 | 2.3 |
| 1 0 4 | 2.2398 | 40.23 | 2 | 218.8 | 1.4 | 32.2 | 0.9 |
| 3 2 0 | 2.2236 | 40.54 | 2 | 126.5 | 0.5 | 53.5 | 2.3 |
| 1 4 −2 | 2.1929 | 41.13 | 2 | 354.6 | 3.4 | 63.4 | 3.2 |
| 4 −1 1 | 2.1825 | 41.34 | 2 | 542.9 | 8.0 | 99.7 | 7.8 |
| −3 4 2 | 2.1713 | 41.56 | 2 | 131.2 | 0.5 | 47.9 | 1.8 |
| 4 1 −1 | 2.1712 | 41.56 | 2 | 167.2 | 0.7 | 54.4 | 2.3 |
| 1 1 −5 | 2.1659 | 41.67 | 2 | 468.9 | 5.8 | 62.5 | 3.0 |
| 4 1 −3 | 2.1416 | 42.16 | 2 | 446.3 | 5.1 | 82.6 | 5.2 |
| 2 1 −5 | 2.1401 | 42.19 | 2 | 309.7 | 2.5 | 80.8 | 5.0 |
| 1 4 0 | 2.1345 | 42.31 | 2 | 369.7 | 3.5 | 70.5 | 3.7 |
| 4 −3 1 | 2.1168 | 42.68 | 2 | 220.8 | 1.2 | 36.9 | 1.0 |
| 4 0 −4 | 2.1136 | 42.75 | 2 | 277.5 | 1.9 | 81.7 | 4.9 |
| 2 1 3 | 2.1136 | 42.75 | 2 | 386.8 | 3.7 | 106.5 | 8.4 |
| 0 3 3 | 2.1098 | 42.83 | 2 | 264.9 | 1.8 | 97.5 | 7.0 |
| −4 3 3 | 2.1015 | 43.01 | 2 | 356.9 | 3.1 | 96.6 | 6.8 |
| −2 1 5 | 2.0901 | 43.25 | 2 | 115.2 | 0.3 | 46.3 | 1.6 |
| 0 1 −5 | 2.0747 | 43.59 | 2 | 276.3 | 1.8 | 23.1 | 0.4 |
| 3 −4 2 | 2.0511 | 44.12 | 2 | 430.3 | 4.3 | 92.8 | 6.0 |
| 4 −4 0 | 2.0476 | 44.20 | 2 | 233.7 | 1.3 | 71.1 | 3.5 |
| 1 −5 1 | 2.0409 | 44.35 | 2 | 89.9 | 0.2 | 74.2 | 3.8 |
| −3 1 5 | 2.0325 | 44.54 | 2 | 182.8 | 0.8 | 89.1 | 5.5 |
| −5 2 2 | 2.0273 | 44.66 | 2 | 336.9 | 2.6 | 53.5 | 2.0 |
| 2 −5 1 | 2.0260 | 44.69 | 2 | 260.3 | 1.5 | 22.0 | 0.3 |
| 2 −2 4 | 2.0254 | 44.71 | 2 | 194.9 | 0.9 | 53.4 | 2.0 |
| 3 −3 3 | 1.9848 | 45.67 | 2 | 386.7 | 3.2 | 65.3 | 2.8 |
| 3 3 −1 | 1.9827 | 45.72 | 2 | 346.6 | 2.6 | 97.4 | 6.3 |
| 4 −2 2 | 1.9696 | 46.04 | 2 | 240.4 | 1.2 | 45.9 | 1.4 |
| 0 5 −1 | 1.9578 | 46.34 | 2 | 155.9 | 0.5 | 71.1 | 3.2 |
| 0 4 −4 | 1.9577 | 46.34 | 2 | 463.7 | 4.5 | 80.6 | 4.2 |
| 4 2 −2 | 1.9531 | 46.46 | 2 | 365.8 | 2.8 | 52.9 | 1.8 |
| −3 5 1 | 1.9340 | 46.94 | 2 | 179.6 | 0.7 | 58.1 | 2.1 |
| 3 −5 1 | 1.9192 | 47.33 | 2 | 308.3 | 1.9 | 88.7 | 4.9 |
| 1 4 −4 | 1.9098 | 47.58 | 2 | 287.2 | 1.6 | 35.0 | 0.8 |
| 0 1 5 | 1.9048 | 47.71 | 2 | 285.6 | 1.6 | 72.3 | 3.2 |
| 1 −1 5 | 1.9040 | 47.73 | 2 | 274.5 | 1.5 | 51.6 | 1.6 |
| 1 −5 3 | 1.8557 | 49.05 | 2 | 139.6 | 0.4 | 44.5 | 1.2 |
| 5 0 −4 | 1.8204 | 50.07 | 2 | 506.3 | 4.5 | 135.4 | 10.3 |
| 4 2 0 | 1.8143 | 50.25 | 2 | 98.7 | 0.2 | 46.7 | 1.2 |
| 0 5 1 | 1.8132 | 50.28 | 2 | 436.9 | 3.3 | 64.7 | 2.3 |
| 1 4 2 | 1.7995 | 50.69 | 2 | 254.7 | 1.1 | 64.2 | 2.3 |
| 2 −5 3 | 1.7968 | 50.77 | 2 | 152.6 | 0.4 | 48.3 | 1.3 |
| −5 4 2 | 1.7966 | 50.78 | 2 | 203.8 | 0.7 | 64.3 | 2.3 |
| 5 −4 0 | 1.7808 | 51.26 | 2 | 308.1 | 1.6 | 60.9 | 2.0 |
| 3 1 3 | 1.7773 | 51.37 | 2 | 491.4 | 4.0 | 110.6 | 6.6 |
| 3 0 −6 | 1.7753 | 51.43 | 2 | 231.8 | 0.9 | 57.5 | 1.8 |
| 3 −2 4 | 1.7681 | 51.66 | 2 | 56.3 | 0.1 | 56.6 | 1.7 |
| 5 1 −1 | 1.7624 | 51.83 | 2 | 105.3 | 0.2 | 47.4 | 1.2 |
| 1 2 −6 | 1.7600 | 51.91 | 2 | 261.1 | 1.1 | 76.1 | 3.1 |
| 4 −5 1 | 1.7576 | 51.99 | 2 | 483.4 | 3.8 | 105.1 | 5.9 |
| −2 3 5 | 1.7494 | 52.25 | 2 | 388.1 | 2.4 | 67.0 | 2.4 |
| 3 3 1 | 1.7467 | 52.34 | 2 | 261.3 | 1.1 | 53.9 | 1.5 |
| −4 4 4 | 1.7230 | 53.11 | 2 | 460.6 | 3.2 | 74.6 | 2.9 |
| 3 3 −5 | 1.7126 | 53.46 | 2 | 136.2 | 0.3 | 50.9 | 1.3 |
| −1 4 4 | 1.6970 | 53.99 | 2 | 221.6 | 0.7 | 50.3 | 1.3 |
| 3 2 −6 | 1.6712 | 54.89 | 2 | 335.9 | 1.6 | 41.4 | 0.8 |
| −6 3 1 | 1.6564 | 55.42 | 2 | 317.3 | 1.4 | 41.8 | 0.8 |
| 2 5 −3 | 1.6256 | 56.57 | 2 | 170.4 | 0.4 | 78.5 | 2.9 |
| −5 4 4 | 1.6178 | 56.87 | 2 | 425.6 | 2.4 | 63.5 | 1.9 |
| −4 2 6 | 1.6112 | 57.12 | 2 | 263.5 | 0.9 | 53.7 | 1.3 |
| 3 −6 2 | 1.6021 | 57.47 | 2 | 233.6 | 0.7 | 61.8 | 1.7 |
| 4 −6 0 | 1.5985 | 57.62 | 2 | 226.0 | 0.7 | 52.7 | 1.3 |
| −3 6 2 | 1.5839 | 58.20 | 2 | 297.7 | 1.1 | 54.0 | 1.3 |
| 0 3 5 | 1.5691 | 58.80 | 2 | 362.9 | 1.6 | 40.2 | 0.7 |
| 5 0 −6 | 1.5482 | 59.67 | 2 | 331.4 | 1.3 | 68.0 | 2.0 |
| 1 5 −5 | 1.5408 | 59.99 | 2 | 337.4 | 1.3 | 42.4 | 0.8 |
| −1 6 2 | 1.5232 | 60.76 | 2 | 362.5 | 1.5 | 35.0 | 0.5 |
| 4 1 3 | 1.5185 | 60.96 | 2 | 41.2 | 0.0 | 87.2 | 3.1 |
| 3 −1 5 | 1.5147 | 61.14 | 2 | 346.3 | 1.3 | 56.3 | 1.3 |
| −2 1 7 | 1.5088 | 61.40 | 2 | 404.5 | 1.8 | 32.1 | 0.4 |
| 2 4 −6 | 1.5076 | 61.46 | 2 | 340.0 | 1.3 | 46.0 | 0.9 |
| −6 4 4 | 1.4880 | 62.35 | 2 | 318.4 | 1.1 | 57.8 | 1.3 |
| 6 −1 1 | 1.4861 | 62.44 | 2 | 290.3 | 0.9 | 56.3 | 1.3 |
| −7 3 1 | 1.4282 | 65.28 | 2 | 442.9 | 1.9 | 86.9 | 2.8 |
| 4 −7 1 | 1.3982 | 66.86 | 2 | 135.2 | 0.2 | 67.8 | 1.7 |
| 2 −7 3 | 1.3962 | 66.97 | 2 | 308.7 | 0.9 | 58.1 | 1.2 |
| 7 −2 0 | 1.3794 | 67.89 | 2 | 227.9 | 0.5 | 63.0 | 1.4 |
| −5 5 5 | 1.3784 | 67.95 | 2 | 240.2 | 0.5 | 56.7 | 1.1 |
| 1 −3 7 | 1.3779 | 67.98 | 2 | 331.3 | 1.0 | 79.4 | 2.2 |
| 2 6 −4 | 1.3760 | 68.08 | 2 | 304.9 | 0.8 | 78.2 | 2.2 |
| −7 3 5 | 1.3433 | 69.98 | 2 | 193.5 | 0.3 | 61.2 | 1.3 |

### Limits

As a test, six supercells were drawn from the harmonic phonons' own distribution of displacements, with zero-point motion. This is the rms force that the harmonic constants miss in them, as a share of the whole, at the first of 100, 300 and 600 K where it passes 40%. A large share need not shift an element's mean frequency much.

| T (K) | All atoms of S36 | H | Zn | Rb | Cs | Au |
| --- | --- | --- | --- | --- | --- | --- |
| 100 | 80% | 84% | 43% | 52% | 43% | 41% |

Texture, absorption, anomalous scattering and diffuse scattering are left out. The peaks' angles have no error bar, since the learned potential's relaxed structure is too far from DFT's for their lines to be compared. For these phonons DFT's structure of S36 was relaxed afresh in the learned potential, which changed it by 0.4% in volume and up to 0.46 Å in an atom's place. Only the thermal motion and expansion come from the result, which can differ from the search's structure too. In S36 80% of the rms force at 100 K isn't harmonic, so its values at that temperature and above are rough. No separate long-range electric term is added to the phonons, so the splitting of longitudinal from transverse optical modes is missing at Γ and rough near it. Ordinary hydrogen gives neutrons a large incoherent background, and the deuteride's strengths would differ.

## Local structure and the atoms' vibrations of polymorph S36

The phonons here are calculated in the learned interatomic potential that was used for the structure search.

Total scattering and X-ray absorption fine structure see distances between atoms, blurred by vibration. Neighbours tend to move together, so the blur is less than their separate motions would give. For two atoms joined by the unit vector d, the mean square relative displacement is σ² = d·U₁·d + d·U₂·d − 2⟨(d·u₁)(d·u₂)⟩, where U is an atom's own mean square displacement and the last term is summed over all the phonons with their phases.

### Polymorph S36

The phonons are the learned potential's, from a supercell of 360 atoms and a mesh of 6×6×6 wave vectors. Distances are those of its static structure, with no thermal expansion.

#### Near contacts

Each row is a set of contacts that symmetry makes equal, in the first shell of its two elements. Two elements are listed if their shortest distance is within 1.25 times the larger of their nearest-neighbour distances. A shell ends at the widest gap in their distances that begins within 1.35 times the shortest. σ² is in Å². The last column is the share of the two atoms' separate motion at 300 K that their moving together removes.

| Pair | Length (Å) | In the primitive cell | σ² at 20 K | σ² at 100 K | σ² at 200 K | σ² at 300 K | σ² at 450 K | σ² at 600 K | Correlation |
| --- | --- | --- | --- | --- | --- | --- | --- | --- | --- |
| H–H | 0.748 | 1 | 0.0078 | 0.0078 | 0.0078 | 0.0078 | 0.0078 | 0.0078 | 98% |
| H–H | 0.748 | 1 | 0.0078 | 0.0078 | 0.0078 | 0.0078 | 0.0078 | 0.0078 | 97% |
| H–H | 0.748 | 1 | 0.0078 | 0.0078 | 0.0078 | 0.0078 | 0.0078 | 0.0078 | 97% |
| H–H | 0.748 | 1 | 0.0078 | 0.0078 | 0.0078 | 0.0078 | 0.0078 | 0.0078 | 98% |
| H–H | 0.749 | 1 | 0.0078 | 0.0078 | 0.0078 | 0.0078 | 0.0078 | 0.0078 | 96% |
| H–H | 0.749 | 1 | 0.0078 | 0.0078 | 0.0078 | 0.0078 | 0.0078 | 0.0078 | 94% |
| Zn–H | 1.584 | 1 | 0.0098 | 0.0098 | 0.0099 | 0.0099 | 0.0101 | 0.0104 | 81% |
| Zn–H | 1.589 | 1 | 0.0099 | 0.0100 | 0.0100 | 0.0101 | 0.0102 | 0.0106 | 80% |
| Zn–H | 1.590 | 1 | 0.0100 | 0.0100 | 0.0100 | 0.0101 | 0.0103 | 0.0106 | 80% |
| Zn–H | 1.591 | 1 | 0.0100 | 0.0100 | 0.0101 | 0.0101 | 0.0103 | 0.0106 | 80% |
| Zn–H | 1.609 | 1 | 0.0106 | 0.0106 | 0.0106 | 0.0107 | 0.0109 | 0.0113 | 87% |
| Zn–H | 1.609 | 1 | 0.0106 | 0.0106 | 0.0106 | 0.0107 | 0.0109 | 0.0113 | 85% |
| Zn–H | 1.614 | 1 | 0.0107 | 0.0107 | 0.0108 | 0.0108 | 0.0110 | 0.0115 | 85% |
| Zn–H | 1.615 | 1 | 0.0108 | 0.0108 | 0.0108 | 0.0109 | 0.0111 | 0.0115 | 84% |
| Zn–H | 1.620 | 1 | 0.0108 | 0.0108 | 0.0109 | 0.0109 | 0.0112 | 0.0116 | 79% |
| Zn–H | 1.622 | 1 | 0.0108 | 0.0108 | 0.0109 | 0.0110 | 0.0112 | 0.0117 | 79% |
| Zn–H | 1.623 | 1 | 0.0109 | 0.0109 | 0.0109 | 0.0110 | 0.0113 | 0.0117 | 79% |
| Zn–H | 1.624 | 1 | 0.0109 | 0.0109 | 0.0110 | 0.0111 | 0.0113 | 0.0118 | 78% |
| Zn–H | 1.720 | 1 | 0.0136 | 0.0137 | 0.0140 | 0.0144 | 0.0154 | 0.0168 | 76% |
| Zn–H | 1.721 | 1 | 0.0135 | 0.0136 | 0.0139 | 0.0143 | 0.0153 | 0.0167 | 76% |
| Zn–H | 1.725 | 1 | 0.0137 | 0.0138 | 0.0141 | 0.0146 | 0.0155 | 0.0170 | 73% |
| Zn–H | 1.728 | 1 | 0.0139 | 0.0140 | 0.0143 | 0.0147 | 0.0158 | 0.0172 | 74% |
| Zn–H | 1.744 | 1 | 0.0147 | 0.0148 | 0.0151 | 0.0155 | 0.0167 | 0.0183 | 73% |
| Zn–H | 1.744 | 1 | 0.0147 | 0.0148 | 0.0151 | 0.0155 | 0.0166 | 0.0183 | 73% |
| Zn–H | 1.746 | 1 | 0.0149 | 0.0150 | 0.0152 | 0.0157 | 0.0168 | 0.0185 | 72% |
| Zn–H | 1.748 | 1 | 0.0149 | 0.0150 | 0.0153 | 0.0157 | 0.0169 | 0.0186 | 72% |
| Zn–H | 1.768 | 1 | 0.0158 | 0.0159 | 0.0163 | 0.0169 | 0.0184 | 0.0206 | 77% |
| Zn–H | 1.769 | 1 | 0.0157 | 0.0158 | 0.0162 | 0.0168 | 0.0183 | 0.0205 | 76% |
| Zn–H | 1.774 | 1 | 0.0160 | 0.0161 | 0.0166 | 0.0172 | 0.0188 | 0.0211 | 74% |
| Zn–H | 1.777 | 1 | 0.0161 | 0.0163 | 0.0167 | 0.0174 | 0.0190 | 0.0214 | 75% |
| Zn–H | 1.793 | 1 | 0.0164 | 0.0166 | 0.0171 | 0.0178 | 0.0196 | 0.0221 | 68% |
| Zn–H | 1.804 | 1 | 0.0169 | 0.0171 | 0.0177 | 0.0185 | 0.0205 | 0.0232 | 66% |
| Zn–H | 1.806 | 1 | 0.0170 | 0.0172 | 0.0178 | 0.0186 | 0.0207 | 0.0235 | 66% |
| Zn–H | 1.812 | 1 | 0.0172 | 0.0175 | 0.0181 | 0.0190 | 0.0212 | 0.0241 | 65% |
| Zn–H | 1.861 | 1 | 0.0212 | 0.0213 | 0.0219 | 0.0231 | 0.0264 | 0.0307 | 60% |
| Zn–H | 1.865 | 1 | 0.0214 | 0.0216 | 0.0222 | 0.0235 | 0.0268 | 0.0313 | 60% |
| Zn–H | 1.865 | 1 | 0.0217 | 0.0219 | 0.0224 | 0.0238 | 0.0273 | 0.0319 | 59% |
| Zn–H | 1.869 | 1 | 0.0213 | 0.0215 | 0.0221 | 0.0235 | 0.0269 | 0.0314 | 59% |
| Rb–H | 2.769 | 1 | 0.0280 | 0.0298 | 0.0339 | 0.0397 | 0.0506 | 0.0628 | 51% |
| Rb–H | 2.775 | 1 | 0.0254 | 0.0274 | 0.0312 | 0.0363 | 0.0457 | 0.0563 | 45% |
| Rb–H | 2.783 | 1 | 0.0200 | 0.0238 | 0.0305 | 0.0383 | 0.0509 | 0.0641 | 41% |
| Rb–H | 2.787 | 1 | 0.0195 | 0.0239 | 0.0313 | 0.0396 | 0.0530 | 0.0670 | 38% |
| Rb–H | 2.807 | 1 | 0.0266 | 0.0288 | 0.0330 | 0.0386 | 0.0491 | 0.0608 | 42% |
| Rb–H | 2.811 | 1 | 0.0258 | 0.0287 | 0.0340 | 0.0407 | 0.0526 | 0.0657 | 45% |
| Rb–H | 2.818 | 1 | 0.0204 | 0.0250 | 0.0328 | 0.0417 | 0.0561 | 0.0711 | 37% |
| Rb–H | 2.838 | 1 | 0.0147 | 0.0191 | 0.0261 | 0.0334 | 0.0445 | 0.0559 | 35% |
| Rb–H | 2.862 | 1 | 0.0278 | 0.0310 | 0.0368 | 0.0443 | 0.0576 | 0.0722 | 39% |
| Rb–H | 2.875 | 1 | 0.0282 | 0.0318 | 0.0383 | 0.0466 | 0.0609 | 0.0766 | 39% |
| Rb–H | 2.890 | 1 | 0.0293 | 0.0323 | 0.0380 | 0.0456 | 0.0593 | 0.0743 | 37% |
| Rb–H | 2.891 | 1 | 0.0159 | 0.0209 | 0.0288 | 0.0372 | 0.0500 | 0.0632 | 33% |
| Rb–H | 2.905 | 1 | 0.0278 | 0.0310 | 0.0370 | 0.0445 | 0.0580 | 0.0727 | 38% |
| Rb–H | 2.912 | 1 | 0.0161 | 0.0216 | 0.0302 | 0.0392 | 0.0530 | 0.0673 | 31% |
| Rb–H | 2.926 | 1 | 0.0325 | 0.0373 | 0.0465 | 0.0580 | 0.0779 | 0.0992 | 50% |
| Rb–H | 2.927 | 1 | 0.0303 | 0.0347 | 0.0429 | 0.0530 | 0.0703 | 0.0891 | 34% |
| Rb–H | 2.958 | 1 | 0.0433 | 0.0465 | 0.0567 | 0.0714 | 0.0969 | 0.1242 | 38% |
| Rb–H | 2.966 | 1 | 0.0182 | 0.0236 | 0.0321 | 0.0409 | 0.0547 | 0.0691 | 20% |
| Rb–H | 2.974 | 1 | 0.0179 | 0.0238 | 0.0328 | 0.0422 | 0.0568 | 0.0720 | 20% |
| Rb–H | 2.981 | 1 | 0.0309 | 0.0348 | 0.0424 | 0.0521 | 0.0689 | 0.0872 | 35% |
| Rb–H | 2.992 | 1 | 0.0183 | 0.0245 | 0.0341 | 0.0440 | 0.0594 | 0.0753 | 18% |
| Rb–H | 3.009 | 1 | 0.0434 | 0.0469 | 0.0578 | 0.0732 | 0.0998 | 0.1281 | 38% |
| Rb–H | 3.015 | 1 | 0.0434 | 0.0465 | 0.0567 | 0.0714 | 0.0971 | 0.1245 | 37% |
| Rb–H | 3.019 | 1 | 0.0435 | 0.0467 | 0.0573 | 0.0725 | 0.0987 | 0.1267 | 38% |
| Rb–H | 3.035 | 1 | 0.0324 | 0.0373 | 0.0468 | 0.0586 | 0.0786 | 0.1000 | 31% |
| Rb–H | 3.036 | 1 | 0.0491 | 0.0549 | 0.0715 | 0.0933 | 0.1297 | 0.1680 | 31% |
| Rb–H | 3.037 | 1 | 0.0446 | 0.0498 | 0.0634 | 0.0816 | 0.1123 | 0.1448 | 34% |
| Rb–H | 3.041 | 1 | 0.0434 | 0.0477 | 0.0597 | 0.0762 | 0.1043 | 0.1341 | 35% |
| Rb–H | 3.058 | 1 | 0.0483 | 0.0525 | 0.0663 | 0.0853 | 0.1176 | 0.1517 | 42% |
| Rb–H | 3.065 | 1 | 0.0329 | 0.0384 | 0.0487 | 0.0612 | 0.0825 | 0.1052 | 30% |
| Rb–H | 3.080 | 1 | 0.0551 | 0.0602 | 0.0791 | 0.1042 | 0.1458 | 0.1893 | 27% |
| Rb–H | 3.117 | 1 | 0.0377 | 0.0476 | 0.0649 | 0.0852 | 0.1182 | 0.1528 | 17% |
| Rb–H | 3.124 | 1 | 0.0601 | 0.0788 | 0.1174 | 0.1618 | 0.2324 | 0.3048 | 21% |
| Rb–H | 3.137 | 1 | 0.0615 | 0.0673 | 0.0906 | 0.1210 | 0.1711 | 0.2231 | 37% |
| Rb–H | 3.149 | 1 | 0.0633 | 0.0726 | 0.1021 | 0.1384 | 0.1971 | 0.2577 | 22% |
| Rb–H | 3.162 | 1 | 0.0452 | 0.0616 | 0.0890 | 0.1204 | 0.1709 | 0.2230 | 4% |
| Rb–H | 3.163 | 1 | 0.0578 | 0.0639 | 0.0858 | 0.1142 | 0.1609 | 0.2095 | 26% |
| Rb–H | 3.170 | 1 | 0.0603 | 0.0713 | 0.1010 | 0.1369 | 0.1950 | 0.2549 | 21% |
| Rb–H | 3.174 | 1 | 0.0377 | 0.0482 | 0.0663 | 0.0872 | 0.1212 | 0.1568 | 14% |
| Rb–H | 3.175 | 1 | 0.0378 | 0.0480 | 0.0658 | 0.0865 | 0.1202 | 0.1554 | 15% |
| Rb–H | 3.182 | 1 | 0.0648 | 0.0762 | 0.1092 | 0.1491 | 0.2131 | 0.2791 | 21% |
| Rb–H | 3.190 | 1 | 0.0649 | 0.0755 | 0.1076 | 0.1467 | 0.2096 | 0.2744 | 22% |
| Rb–H | 3.207 | 1 | 0.0598 | 0.0703 | 0.0993 | 0.1349 | 0.1922 | 0.2514 | 23% |
| Rb–H | 3.215 | 1 | 0.0658 | 0.0825 | 0.1225 | 0.1692 | 0.2433 | 0.3194 | 17% |
| Rb–H | 3.259 | 1 | 0.0255 | 0.0354 | 0.0505 | 0.0665 | 0.0919 | 0.1183 | 8% |
| Rb–H | 3.299 | 1 | 0.0252 | 0.0360 | 0.0521 | 0.0692 | 0.0961 | 0.1239 | 5% |
| Rb–H | 3.302 | 1 | 0.0685 | 0.1009 | 0.1605 | 0.2267 | 0.3299 | 0.4350 | 16% |
| Rb–H | 3.327 | 1 | 0.0247 | 0.0356 | 0.0518 | 0.0688 | 0.0956 | 0.1232 | 4% |
| Rb–H | 3.404 | 1 | 0.0725 | 0.0975 | 0.1519 | 0.2135 | 0.3102 | 0.4087 | 10% |
| Cs–H | 2.841 | 1 | 0.0190 | 0.0215 | 0.0260 | 0.0314 | 0.0406 | 0.0505 | 50% |
| Cs–H | 2.899 | 1 | 0.0241 | 0.0265 | 0.0308 | 0.0363 | 0.0462 | 0.0573 | 50% |
| Cs–H | 2.920 | 1 | 0.0276 | 0.0292 | 0.0326 | 0.0376 | 0.0475 | 0.0586 | 50% |
| Cs–H | 2.920 | 1 | 0.0160 | 0.0194 | 0.0251 | 0.0313 | 0.0411 | 0.0514 | 43% |
| Cs–H | 2.926 | 1 | 0.0247 | 0.0273 | 0.0318 | 0.0376 | 0.0481 | 0.0597 | 47% |
| Cs–H | 2.926 | 1 | 0.0258 | 0.0277 | 0.0312 | 0.0360 | 0.0452 | 0.0557 | 43% |
| Cs–H | 2.936 | 1 | 0.0255 | 0.0282 | 0.0329 | 0.0390 | 0.0500 | 0.0622 | 47% |
| Cs–H | 2.957 | 1 | 0.0295 | 0.0316 | 0.0361 | 0.0426 | 0.0547 | 0.0683 | 49% |
| Cs–H | 2.963 | 1 | 0.0300 | 0.0322 | 0.0369 | 0.0437 | 0.0564 | 0.0705 | 47% |
| Cs–H | 2.963 | 1 | 0.0165 | 0.0201 | 0.0258 | 0.0317 | 0.0411 | 0.0510 | 31% |
| Cs–H | 2.964 | 1 | 0.0246 | 0.0269 | 0.0310 | 0.0362 | 0.0459 | 0.0567 | 46% |
| Cs–H | 2.969 | 1 | 0.0243 | 0.0270 | 0.0317 | 0.0375 | 0.0479 | 0.0595 | 44% |
| Cs–H | 2.993 | 1 | 0.0253 | 0.0277 | 0.0322 | 0.0380 | 0.0484 | 0.0600 | 44% |
| Cs–H | 3.032 | 1 | 0.0282 | 0.0315 | 0.0373 | 0.0448 | 0.0581 | 0.0729 | 37% |
| Cs–H | 3.096 | 1 | 0.0406 | 0.0438 | 0.0526 | 0.0654 | 0.0880 | 0.1123 | 57% |
| Cs–H | 3.102 | 1 | 0.0321 | 0.0381 | 0.0485 | 0.0614 | 0.0830 | 0.1061 | 52% |
| Cs–H | 3.107 | 1 | 0.0417 | 0.0446 | 0.0531 | 0.0659 | 0.0886 | 0.1132 | 53% |
| Cs–H | 3.110 | 1 | 0.0326 | 0.0382 | 0.0481 | 0.0605 | 0.0816 | 0.1042 | 47% |
| Cs–H | 3.113 | 1 | 0.0429 | 0.0457 | 0.0552 | 0.0690 | 0.0934 | 0.1196 | 51% |
| Cs–H | 3.142 | 1 | 0.0342 | 0.0411 | 0.0533 | 0.0681 | 0.0930 | 0.1193 | 50% |
| Cs–H | 3.142 | 1 | 0.0307 | 0.0350 | 0.0430 | 0.0530 | 0.0702 | 0.0889 | 36% |
| Cs–H | 3.180 | 1 | 0.0331 | 0.0393 | 0.0503 | 0.0636 | 0.0861 | 0.1100 | 29% |
| Cs–H | 3.184 | 1 | 0.0473 | 0.0573 | 0.0781 | 0.1036 | 0.1453 | 0.1888 | 36% |
| Cs–H | 3.200 | 1 | 0.0490 | 0.0514 | 0.0631 | 0.0803 | 0.1101 | 0.1418 | 36% |
| Cs–H | 3.204 | 1 | 0.0427 | 0.0491 | 0.0635 | 0.0820 | 0.1132 | 0.1460 | 38% |
| Cs–H | 3.226 | 1 | 0.0516 | 0.0548 | 0.0689 | 0.0889 | 0.1230 | 0.1590 | 36% |
| Cs–H | 3.240 | 1 | 0.0524 | 0.0558 | 0.0703 | 0.0911 | 0.1264 | 0.1636 | 48% |
| Cs–H | 3.246 | 1 | 0.0529 | 0.0570 | 0.0729 | 0.0952 | 0.1326 | 0.1718 | 52% |
| Cs–H | 3.257 | 1 | 0.0397 | 0.0486 | 0.0644 | 0.0837 | 0.1159 | 0.1496 | 24% |
| Cs–H | 3.275 | 1 | 0.0240 | 0.0327 | 0.0457 | 0.0597 | 0.0818 | 0.1048 | 12% |
| Cs–H | 3.287 | 1 | 0.0442 | 0.0584 | 0.0824 | 0.1105 | 0.1560 | 0.2031 | 15% |
| Cs–H | 3.292 | 1 | 0.0557 | 0.0591 | 0.0761 | 0.0998 | 0.1395 | 0.1811 | 43% |
| Cs–H | 3.323 | 1 | 0.0451 | 0.0612 | 0.0877 | 0.1184 | 0.1678 | 0.2188 | 9% |
| Cs–H | 3.393 | 1 | 0.0673 | 0.0798 | 0.1150 | 0.1576 | 0.2257 | 0.2959 | 19% |
| H–Au | 1.730 | 1 | 0.0112 | 0.0112 | 0.0113 | 0.0115 | 0.0119 | 0.0126 | 73% |
| H–Au | 1.737 | 1 | 0.0114 | 0.0114 | 0.0116 | 0.0117 | 0.0122 | 0.0129 | 72% |
| H–Au | 1.739 | 1 | 0.0115 | 0.0116 | 0.0117 | 0.0118 | 0.0123 | 0.0130 | 72% |
| H–Au | 1.740 | 1 | 0.0115 | 0.0116 | 0.0117 | 0.0119 | 0.0123 | 0.0130 | 73% |
| Rb–Zn | 3.456 | 1 | 0.0040 | 0.0070 | 0.0124 | 0.0182 | 0.0270 | 0.0359 | 58% |
| Rb–Zn | 3.463 | 1 | 0.0040 | 0.0069 | 0.0123 | 0.0180 | 0.0267 | 0.0355 | 59% |
| Rb–Zn | 3.463 | 1 | 0.0040 | 0.0069 | 0.0123 | 0.0180 | 0.0267 | 0.0355 | 60% |
| Rb–Zn | 3.606 | 1 | 0.0046 | 0.0084 | 0.0152 | 0.0223 | 0.0332 | 0.0441 | 56% |
| Rb–Zn | 3.698 | 1 | 0.0048 | 0.0096 | 0.0178 | 0.0262 | 0.0390 | 0.0519 | 45% |
| Rb–Zn | 3.714 | 1 | 0.0049 | 0.0100 | 0.0186 | 0.0274 | 0.0408 | 0.0543 | 42% |
| Rb–Zn | 3.719 | 1 | 0.0049 | 0.0100 | 0.0185 | 0.0273 | 0.0406 | 0.0540 | 43% |
| Rb–Zn | 3.741 | 1 | 0.0053 | 0.0114 | 0.0212 | 0.0314 | 0.0468 | 0.0623 | 41% |
| Rb–Zn | 3.743 | 1 | 0.0057 | 0.0123 | 0.0231 | 0.0342 | 0.0510 | 0.0679 | 37% |
| Rb–Zn | 3.777 | 1 | 0.0059 | 0.0131 | 0.0246 | 0.0365 | 0.0545 | 0.0725 | 52% |
| Rb–Zn | 3.784 | 1 | 0.0058 | 0.0130 | 0.0245 | 0.0362 | 0.0540 | 0.0719 | 35% |
| Rb–Zn | 3.791 | 1 | 0.0059 | 0.0131 | 0.0247 | 0.0366 | 0.0546 | 0.0727 | 35% |
| Rb–Zn | 3.801 | 1 | 0.0051 | 0.0106 | 0.0196 | 0.0289 | 0.0431 | 0.0573 | 44% |
| Rb–Zn | 3.810 | 1 | 0.0057 | 0.0124 | 0.0233 | 0.0345 | 0.0514 | 0.0684 | 39% |
| Rb–Zn | 3.837 | 1 | 0.0057 | 0.0123 | 0.0231 | 0.0341 | 0.0509 | 0.0677 | 39% |
| Rb–Zn | 3.855 | 1 | 0.0059 | 0.0131 | 0.0246 | 0.0364 | 0.0543 | 0.0723 | 37% |
| Rb–Zn | 3.910 | 1 | 0.0072 | 0.0184 | 0.0352 | 0.0524 | 0.0783 | 0.1042 | 16% |
| Cs–Au | 3.533 | 1 | 0.0038 | 0.0099 | 0.0190 | 0.0283 | 0.0424 | 0.0564 | 48% |
| Cs–Au | 3.541 | 1 | 0.0038 | 0.0100 | 0.0192 | 0.0286 | 0.0428 | 0.0570 | 46% |
| Cs–Au | 3.547 | 1 | 0.0038 | 0.0099 | 0.0191 | 0.0285 | 0.0426 | 0.0567 | 43% |
| Cs–Au | 3.672 | 1 | 0.0047 | 0.0142 | 0.0276 | 0.0412 | 0.0616 | 0.0821 | 28% |
| Cs–Au | 3.677 | 1 | 0.0047 | 0.0139 | 0.0271 | 0.0404 | 0.0605 | 0.0806 | 29% |
| Cs–Au | 3.771 | 1 | 0.0056 | 0.0182 | 0.0356 | 0.0532 | 0.0797 | 0.1062 | 17% |

Where a shell is narrow, a measurement sees its thermal σ² and the static variance of its lengths added together. By kind, and split at any gap of over 0.2 Å, these are:

| Pair | Contacts in the primitive cell | Mean length (Å) | Static variance (Å²) | Thermal σ² at 20 K (Å²) | At 300 K | Range of lengths (Å) | Range of σ² at 300 K |
| --- | --- | --- | --- | --- | --- | --- | --- |
| H–H | 6 | 0.748 | 0.0000 | 0.0078 | 0.0078 | 0.748 to 0.749 | 0.0078 to 0.0078 |
| Zn–H | 32 | 1.717 | 0.0087 | 0.0143 | 0.0151 | 1.584 to 1.869 | 0.0099 to 0.0238 |
| Rb–H | 49 | 3.033 | 0.0260 | 0.0385 | 0.0817 | 2.769 to 3.404 | 0.0334 to 0.2267 |
| Cs–H | 34 | 3.098 | 0.0214 | 0.0353 | 0.0647 | 2.841 to 3.393 | 0.0313 to 0.1576 |
| H–Au | 4 | 1.737 | 0.0000 | 0.0114 | 0.0117 | 1.730 to 1.740 | 0.0115 to 0.0119 |
| Rb–Zn | 17 | 3.716 | 0.0183 | 0.0053 | 0.0305 | 3.456 to 3.910 | 0.0180 to 0.0524 |
| Cs–Au | 6 | 3.624 | 0.0080 | 0.0044 | 0.0367 | 3.533 to 3.771 | 0.0283 to 0.0532 |

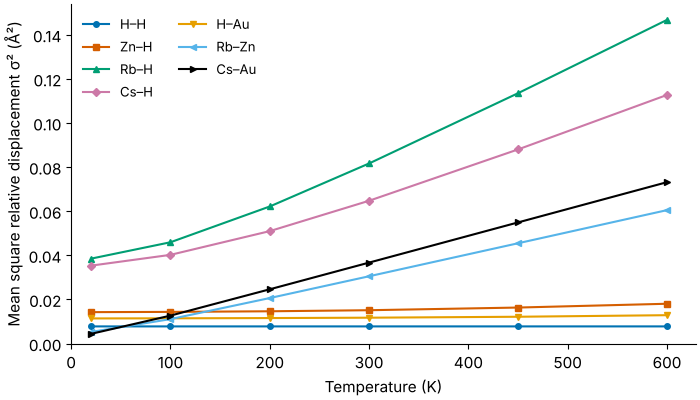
The mean σ² of each kind of near contact in S36. A stiff bond has a small value that rises slowly.

#### Pair distribution

Every pair within 13.5 Å adds a Gaussian of variance σ² at its distance. With ρᵢⱼ(r) the pairs of two elements per Å and per atom, each counted from both of its atoms, ρ the atoms per Å³ and w an element's weight, G(r) = Σ wᵢ·wⱼ·ρᵢⱼ(r)/(⟨w⟩²·r) − 4πr·ρ. Here ρ = 1/16.210. For X-rays w is taken as the atomic number. At 300 K, in 1/Å²:

| r (Å) | X-rays |
| --- | --- |
| 1.20 | −0.93 |
| 1.30 | −1.01 |
| 1.40 | −1.07 |
| 1.50 | −1.08 |
| 1.60 | −1.07 |
| 1.70 | −1.10 |
| 1.80 | −1.23 |
| 1.90 | −1.39 |
| 2.00 | −1.52 |
| 2.10 | −1.62 |
| 2.20 | −1.70 |
| 2.30 | −1.73 |
| 2.40 | −1.00 |
| 2.50 | 3.24 |
| 2.60 | 6.80 |
| 2.70 | 3.09 |
| 2.80 | −0.04 |
| 2.90 | −0.76 |
| 3.00 | −0.69 |
| 3.10 | −0.96 |
| 3.20 | −1.45 |
| 3.30 | −1.34 |
| 3.40 | −0.49 |
| 3.50 | 0.69 |
| 3.60 | 1.62 |
| 3.70 | 1.89 |
| 3.80 | 1.46 |
| 3.90 | 0.65 |
| 4.00 | −0.08 |
| 4.10 | −0.38 |
| 4.20 | −0.35 |
| 4.30 | −0.43 |
| 4.40 | −0.65 |
| 4.50 | −0.64 |
| 4.60 | −0.12 |
| 4.70 | 0.67 |
| 4.80 | 0.97 |
| 4.90 | 0.71 |
| 5.00 | 0.48 |
| 5.10 | 0.21 |
| 5.20 | −0.18 |
| 5.30 | −0.53 |
| 5.40 | −0.83 |
| 5.50 | −1.15 |
| 5.60 | −1.44 |
| 5.70 | −1.56 |
| 5.80 | −1.32 |
| 5.90 | −0.76 |
| 6.00 | −0.20 |
| 6.10 | 0.04 |
| 6.20 | −0.10 |
| 6.30 | −0.58 |
| 6.40 | −1.22 |
| 6.50 | −1.70 |
| 6.60 | −1.77 |
| 6.70 | −1.32 |
| 6.80 | −0.52 |
| 6.90 | 0.25 |
| 7.00 | 0.68 |
| 7.10 | 0.73 |
| 7.20 | 0.52 |
| 7.30 | 0.18 |
| 7.40 | −0.14 |
| 7.50 | −0.18 |
| 7.60 | 0.17 |
| 7.70 | 0.58 |
| 7.80 | 0.44 |
| 7.90 | −0.21 |
| 8.00 | −0.76 |

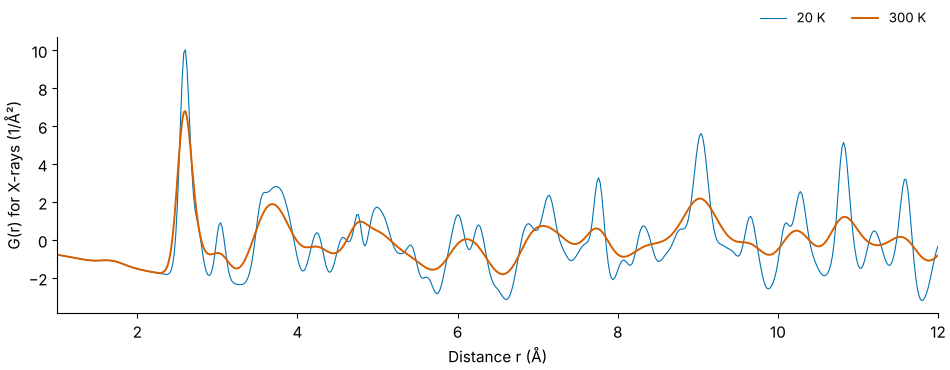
The reduced pair distribution function of S36 at 20 and 300 K, weighted for X-rays. The peaks' widths come from harmonic vibration alone, with no instrument's blur.

#### Kinetic energies and isotopes

An atom's kinetic energy K is half of its share of every mode's energy, and its mean force constant is its mass times its mean square angular frequency. K exceeds the classical 3kT/2 by an amount that, when hot, goes as the force constant over the mass, so among one element's sites the stiffest draws the heavy isotopes most. Modes too soft to count elsewhere are given their classical energy here. For a nominal isotope one unit heavier than the element's mean mass m, whether or not it has one, ln β = (K/kT − 3/2)/(m + 1), to first order in the mass. For the first site below at 300 K that is (105.499/25.852 − 1.5)/(1.01 + 1) = 1285.30×10⁻³. Between two phases at equilibrium the difference of their 1000 ln β is the vibrational part of the fractionation, per thousand. In the heaviest elements the nucleus's size matters more.

| Element | Atoms | Nearest neighbour (Å) | K at 20 K (meV) | K at 300 K | K at 600 K | Force constant (N/m) | 1000 ln β at 300 K | At 600 K |
| --- | --- | --- | --- | --- | --- | --- | --- | --- |
| H | 1 | 0.748 | 90.537 | 105.499 | 134.674 | 188 | 1285.30 | 550.16 |
| H | 1 | 0.748 | 90.170 | 105.164 | 134.548 | 188 | 1278.85 | 548.94 |
| H | 1 | 0.749 | 92.901 | 107.072 | 135.502 | 189 | 1315.59 | 558.13 |
| H | 1 | 0.748 | 94.199 | 107.162 | 135.525 | 190 | 1317.34 | 558.36 |
| H | 1 | 0.748 | 88.051 | 104.342 | 134.131 | 188 | 1263.01 | 544.93 |
| H | 1 | 0.749 | 92.754 | 106.724 | 135.282 | 189 | 1308.90 | 556.01 |
| H | 1 | 1.746 | 89.947 | 93.065 | 111.508 | 60 | 1045.78 | 327.03 |
| H | 1 | 1.720 | 89.228 | 92.858 | 111.679 | 61 | 1041.79 | 328.67 |
| H | 1 | 1.615 | 83.618 | 89.349 | 110.984 | 63 | 974.20 | 321.98 |
| H | 1 | 1.748 | 89.872 | 93.126 | 111.626 | 61 | 1046.95 | 328.16 |
| H | 1 | 1.728 | 88.802 | 92.460 | 111.351 | 60 | 1034.11 | 325.51 |
| H | 1 | 1.614 | 84.345 | 90.152 | 111.576 | 64 | 989.66 | 327.68 |
| H | 1 | 1.737 | 85.951 | 91.275 | 111.842 | 64 | 1011.29 | 330.24 |
| H | 1 | 1.584 | 84.864 | 91.654 | 113.790 | 71 | 1018.59 | 349.01 |
| H | 1 | 1.622 | 87.235 | 91.749 | 112.303 | 65 | 1020.42 | 334.68 |
| H | 1 | 1.739 | 85.507 | 90.674 | 111.300 | 62 | 999.71 | 325.02 |
| H | 1 | 1.591 | 83.293 | 90.223 | 112.612 | 68 | 991.03 | 337.65 |
| H | 1 | 1.620 | 87.615 | 92.054 | 112.515 | 65 | 1026.30 | 336.72 |
| H | 1 | 0.748 | 94.501 | 107.335 | 135.604 | 190 | 1320.68 | 559.11 |
| H | 1 | 0.748 | 89.263 | 104.865 | 134.423 | 189 | 1273.08 | 547.74 |
| H | 1 | 0.749 | 92.389 | 106.695 | 135.293 | 189 | 1308.35 | 556.11 |
| H | 1 | 0.748 | 92.247 | 106.375 | 135.168 | 189 | 1302.18 | 554.92 |
| H | 1 | 0.748 | 90.764 | 105.518 | 134.776 | 189 | 1285.66 | 551.14 |
| H | 1 | 0.749 | 92.401 | 106.765 | 135.336 | 189 | 1309.69 | 556.53 |
| H | 1 | 1.744 | 90.413 | 93.506 | 111.850 | 61 | 1054.27 | 330.32 |
| H | 1 | 1.725 | 90.147 | 93.499 | 112.047 | 62 | 1054.13 | 332.21 |
| H | 1 | 1.609 | 85.021 | 90.829 | 112.160 | 65 | 1002.70 | 333.30 |
| H | 1 | 1.744 | 89.596 | 92.828 | 111.383 | 60 | 1041.21 | 325.82 |
| H | 1 | 1.721 | 91.059 | 94.670 | 113.070 | 64 | 1076.68 | 342.07 |
| H | 1 | 1.609 | 85.583 | 91.307 | 112.471 | 66 | 1011.91 | 336.29 |
| H | 1 | 1.740 | 85.571 | 90.724 | 111.318 | 62 | 1000.67 | 325.20 |
| H | 1 | 1.590 | 84.229 | 90.877 | 113.044 | 69 | 1003.62 | 341.82 |
| H | 1 | 1.624 | 87.348 | 91.669 | 112.110 | 64 | 1018.88 | 332.82 |
| H | 1 | 1.730 | 86.717 | 91.903 | 112.403 | 65 | 1023.39 | 335.64 |
| H | 1 | 1.589 | 84.228 | 90.975 | 113.157 | 69 | 1005.51 | 342.90 |
| H | 1 | 1.623 | 87.233 | 91.701 | 112.218 | 65 | 1019.49 | 333.86 |
| Zn | 1 | 1.615 | 13.778 | 41.188 | 78.894 | 148 | 1.40 | 0.39 |
| Zn | 1 | 1.584 | 13.133 | 41.127 | 78.892 | 151 | 1.37 | 0.39 |
| Zn | 1 | 1.622 | 13.074 | 40.824 | 78.680 | 124 | 1.19 | 0.33 |
| Zn | 1 | 1.614 | 13.717 | 41.184 | 78.893 | 148 | 1.40 | 0.39 |
| Zn | 1 | 1.620 | 13.067 | 40.823 | 78.682 | 124 | 1.19 | 0.33 |
| Zn | 1 | 1.589 | 13.040 | 41.092 | 78.871 | 148 | 1.35 | 0.38 |
| Zn | 1 | 1.609 | 13.789 | 41.209 | 78.908 | 150 | 1.42 | 0.39 |
| Zn | 1 | 1.590 | 13.120 | 41.105 | 78.877 | 149 | 1.36 | 0.38 |
| Zn | 1 | 1.624 | 13.173 | 40.843 | 78.690 | 125 | 1.20 | 0.33 |
| Zn | 1 | 1.609 | 13.814 | 41.203 | 78.904 | 149 | 1.41 | 0.39 |
| Zn | 1 | 1.623 | 13.151 | 40.847 | 78.694 | 125 | 1.21 | 0.33 |
| Zn | 1 | 1.591 | 12.994 | 41.084 | 78.866 | 147 | 1.34 | 0.38 |
| Rb | 1 | 2.783 | 6.315 | 39.161 | 77.749 | 26 | 0.17 | 0.04 |
| Rb | 1 | 2.775 | 6.375 | 39.176 | 77.757 | 27 | 0.18 | 0.05 |
| Rb | 1 | 2.769 | 6.074 | 39.143 | 77.741 | 25 | 0.16 | 0.04 |
| Rb | 1 | 2.787 | 6.325 | 39.164 | 77.751 | 27 | 0.17 | 0.04 |
| Cs | 1 | 2.926 | 5.191 | 39.040 | 77.688 | 28 | 0.08 | 0.02 |
| Cs | 1 | 2.899 | 5.142 | 39.037 | 77.687 | 28 | 0.07 | 0.02 |
| Cs | 1 | 2.920 | 5.295 | 39.055 | 77.697 | 30 | 0.08 | 0.02 |
| Cs | 1 | 2.841 | 5.737 | 39.102 | 77.720 | 35 | 0.09 | 0.02 |
| Au | 1 | 1.740 | 8.585 | 39.677 | 78.029 | 152 | 0.18 | 0.05 |
| Au | 1 | 1.739 | 8.415 | 39.644 | 78.012 | 147 | 0.17 | 0.04 |
| Au | 1 | 1.737 | 8.433 | 39.656 | 78.018 | 149 | 0.17 | 0.05 |
| Au | 1 | 1.730 | 8.532 | 39.658 | 78.020 | 150 | 0.17 | 0.05 |

### Limits

As a test, six supercells were drawn from the harmonic phonons' own distribution of displacements, with zero-point motion. This is the rms force that the harmonic constants miss in them, as a share of the whole, at the first of 100, 300 and 600 K where it passes 40%. A large share need not shift an element's mean frequency much.

| T (K) | All atoms of S36 | H | Zn | Rb | Cs | Au |
| --- | --- | --- | --- | --- | --- | --- |
| 100 | 80% | 84% | 43% | 52% | 43% | 41% |

The motion is harmonic, so the peaks are symmetric. These values have no error bar of their own. For these phonons DFT's structure of S36 was relaxed afresh in the learned potential, which changed it by 0.4% in volume and up to 0.46 Å in an atom's place. The phonons are those of the result, which can differ from the search's structure too. In S36 80% of the rms force at 100 K isn't harmonic, so its values at that temperature and above are rough. No separate long-range electric term is added to the phonons, so the splitting of longitudinal from transverse optical modes is missing at Γ and rough near it. The Rb–H shell has no clear end, as the next distance after 3.404 Å is 3.746 Å. The Cs–H shell has no clear end, as the next distance after 3.393 Å is 3.550 Å. No G(r) is given for neutrons, since the mean scattering length that divides it is near zero or isn't tabulated. Hydrogen's ln β is rough, since it is first order in a mass that doubles.

## Optical properties of CsRbZn3AuH9 in polymorph S36

It is one ordered structure, in space group P1.

#### Set-up

The cell has 60 atoms, and these vectors in Å, which fix the axes x, y and z and all fractional coordinates: a₁ = (10.0750, -0.0003, 0.0014); a₂ = (-3.4478, 9.6404, -0.0016); a₃ = (-3.4305, -2.3421, 9.9713). The ground state is that of r²SCAN+rVV10 in VASP, at 600 eV on a 3×3×3 mesh, with 328 valence electrons.

```
       N       E                     dE             d eps       ncg     rms          rms(c)
DAV:   1    -0.601732277040E+03   -0.60173E+03   -0.19822E+01 10440   0.739E+01    0.520E+01
DAV:   2    -0.599239287640E+03    0.24930E+01   -0.71574E+00 10185   0.497E+01    0.326E+01
DAV:   3    -0.599459841174E+03   -0.22055E+00   -0.41353E+00 11550   0.278E+01    0.615E+00
DAV:   4    -0.599291039093E+03    0.16880E+00   -0.12995E+00 10230   0.294E+01    0.329E+00
DAV:   5    -0.599301009235E+03   -0.99701E-02   -0.25566E-01 10725   0.902E+00    0.778E-01
DAV:   6    -0.599306872049E+03   -0.58628E-02   -0.85152E-02 11805   0.225E+00    0.271E+00
DAV:   7    -0.599308687136E+03   -0.18151E-02   -0.19051E-02 11745   0.931E-01    0.293E+00
DAV:   8    -0.599309015929E+03   -0.32879E-03   -0.45161E-03 11910   0.188E+00    0.290E+00
DAV:   9    -0.599314769198E+03   -0.57533E-02   -0.16781E-02 10005   0.455E+00    0.422E+00
DAV:  10    -0.599337021680E+03   -0.22252E-01   -0.48283E-02 10515   0.614E+00    0.753E+00
DAV:  11    -0.599316905332E+03    0.20116E-01   -0.37063E-02  9555   0.593E+00    0.485E+00
DAV:  12    -0.599348749868E+03   -0.31845E-01   -0.44127E-01  9570   0.225E+01    0.752E+00
DAV:  13    -0.599326636211E+03    0.22114E-01   -0.97552E-02 10470   0.636E+00    0.454E+00
DAV:  14    -0.599319558421E+03    0.70778E-02   -0.11320E-02 11100   0.269E+00    0.504E+00
DAV:  15    -0.599319721588E+03   -0.16317E-03   -0.67723E-03 10110   0.542E-01    0.488E+00
DAV:  16    -0.599320564365E+03   -0.84278E-03   -0.62396E-04  7965   0.506E-01    0.507E+00
DAV:  17    -0.599316607430E+03    0.39569E-02   -0.16061E-03  8985   0.134E+00    0.432E+00
DAV:  18    -0.599310408261E+03    0.61992E-02   -0.87983E-03 10080   0.283E+00    0.200E+00
DAV:  19    -0.599308507121E+03    0.19011E-02   -0.10885E-02 12525   0.232E+00    0.202E-01
DAV:  20    -0.599308660894E+03   -0.15377E-03   -0.32480E-03 10680   0.474E-01    0.286E-01
DAV:  21    -0.599308721115E+03   -0.60221E-04   -0.37241E-04  7275   0.228E-01    0.320E-01
DAV:  22    -0.599308619258E+03    0.10186E-03   -0.29214E-04  7890   0.699E-01    0.358E-01
DAV:  23    -0.599308615233E+03    0.40245E-05   -0.26285E-04  9810   0.549E-01    0.133E-01
DAV:  24    -0.599308636021E+03   -0.20788E-04   -0.19989E-04  6915   0.224E-01    0.364E-02
DAV:  25    -0.599308636809E+03   -0.78809E-06   -0.10184E-05  3990   0.961E-02
   1 F= -.59930864E+03 E0= -.59930864E+03  d E =-.242725E-19
```

Its density was then held while many empty bands were found on other meshes. ε₂ is the sum of the squared dipoles of all the vertical transitions at each energy, broadened by Gaussians of 0.1 eV, since tetrahedra need too much memory in so large a cell. This treats electrons and holes as independent, so it has no excitons, no local fields and no transitions that need a phonon. These are the optical run's main settings.

```
ENCUT = 600
NBANDS = 436
ISMEAR = 0
SIGMA = 0.1
METAGGA = R2SCAN
LUSE_VDW = True
BPARAM = 11.95
CPARAM = 0.0093
ICHARG = 11
LOPTICS = True
OMEGAMAX = 120
NEDOS = 12001
CSHIFT = 1e-06
```

#### Convergence

Both meshes are moved off Γ by half a step, along each axis that has more than one point. A point that lies right on a light band's edge gives that edge too much weight. Here the edge isn't at Γ, so the mesh whose least direct gap is nearer the true one may overshoot, and the other fall short.

On the 3×2×2 mesh VASP's real part begins with the static tensor:

```
  frequency dependent      REAL DIELECTRIC FUNCTION (independent particle, no local field effects) density-density
     E(ev)        X           Y           Z
    0.000000    4.335983   13.433579   10.359582
```

On the 4×3×3 mesh VASP's real part begins with the static tensor:

```
  frequency dependent      REAL DIELECTRIC FUNCTION (independent particle, no local field effects) density-density
     E(ev)        X           Y           Z
    0.000000    4.334602   10.808045    8.646602
```

| Mesh | Distinct points | Bands | Complete to (eV) | Least direct gap (eV) | ε₁(0) along x | Along y | Along z | Mean |
| --- | --- | --- | --- | --- | --- | --- | --- | --- |
| 3×2×2 | 6 | 480 | 23.25 | 0.906 | 4.335 | 13.438 | 10.361 | 9.378 |
| 4×3×3 | 18 | 480 | 23.16 | 0.892 | 4.334 | 10.764 | 8.615 | 7.904 |

A run is complete up to its top band's lowest level, measured from the valence top. VASP rounds the number of bands up to suit its processors, so two meshes can have unlike numbers. The finer mesh is the one used from here on. As a check, the static limit was also summed directly from the dipoles at the mesh's points, as ε = 1 + (8π e²/V) Σ w r²/ΔE, where r² is the squared dipole as a mean over x, y and z, with e² = 14.400 eV Å, V = 968.50 Å³ and w each point's weight with its spins. That gives 7.910, against 7.930 from VASP. Up to 21 eV, where both runs are complete, this sum is 9.266 on the coarser mesh and 7.827 on the finer. The table shows how this sum and the oscillator strengths build up with the transitions' energy.

| Up to (eV) | ε₁(0) so far | Electrons' worth of strength |
| --- | --- | --- |
| 1 | 3.145 | 1.29 |
| 2 | 4.685 | 2.94 |
| 3 | 4.955 | 4.00 |
| 4 | 5.388 | 7.91 |
| 5 | 5.954 | 15.93 |
| 6 | 6.491 | 27.19 |
| 7 | 6.809 | 36.48 |
| 8 | 7.001 | 44.00 |
| 10 | 7.235 | 57.09 |
| 12 | 7.398 | 70.91 |
| 14 | 7.548 | 88.61 |
| 16 | 7.662 | 106.60 |
| 18 | 7.744 | 123.12 |
| 20 | 7.804 | 138.26 |
| 22 | 7.844 | 150.75 |
| 24 | 7.869 | 159.81 |
| 26 | 7.886 | 167.26 |
| 28 | 7.898 | 173.36 |
| 30 | 7.905 | 177.21 |
| all | 7.910 | 184.66 |

A complete set of bands would give about the cell's 328 electrons, so 143 are missing, all in transitions above 23.16 eV. One electron's strength at the energy ΔE adds (4π e² ħ²/mV)/ΔE² = 1.42 eV²/ΔE² to the static permittivity. So the permittivity here is too low, by at most 143 × 1.42/23.16² = 0.38, and by less as far as those transitions lie higher.

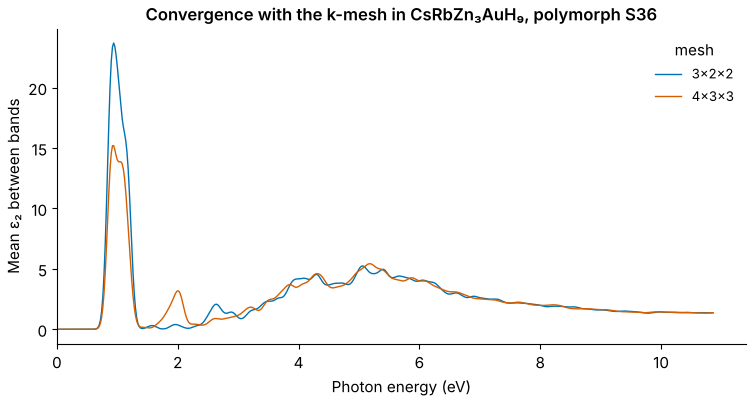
The mean ε₂ of transitions between bands on each k-mesh, as calculated, with no shift and no further smoothing.

#### The gap

The band edges were sought on the finer mesh and in a further run at the held density, at Γ and at the band edges' own points. These are VASP's levels in eV round the gap, where the edges and the least direct gap lie.

```
 k-point     1 :       0.3750    0.5000    0.5000
  band No.  band energies     occupation
    163       0.6564      2.00000
    164       2.0845      2.00000
    165       2.9765      0.00000
    166       3.2933      0.00000
 k-point     3 :       0.0000    0.0000    0.0000
  band No.  band energies     occupation
    163       0.6680      2.00000
    164       2.0524      2.00000
    165       2.9541      0.00000
    166       3.3713      0.00000
 k-point     2 :      -0.3333    0.3333    0.3333
  band No.  band energies     occupation
    163       0.6363      2.00000
    164       2.0822      2.00000
    165       2.9583      0.00000
    166       3.3977      0.00000
```

So r²SCAN+rVV10 has the valence top at (0.375, 0.5, 0.5) and the conduction bottom at Γ, and its gap is 2.9541 − 2.0845 = 0.870 eV. The least direct gap is 0.876 eV, at (-0.333, 0.333, 0.333).

A semilocal functional tends to make gaps too narrow, so the levels were calculated again in the hybrid HSE06. A gap needs fewer k-points than a spectrum does. It was run at 500 eV on a 2×2×2 mesh, with the band edges' own points added at no weight where the mesh lacks them. r²SCAN was run first with the same settings and no rVV10, to give the starting orbitals and a gap to compare with.

```
 k-point     8 :       0.5000    0.5000    0.5000
  band No.  band energies     occupation
    163       0.6633      2.00000
    164       2.1431      2.00000
    165       3.0047      0.00000
    166       3.3576      0.00000
 k-point     1 :       0.0000    0.0000    0.0000
  band No.  band energies     occupation
    163       0.7036      2.00000
    164       2.0974      2.00000
    165       2.9992      0.00000
    166       3.4260      0.00000
```

Its gap is 2.9992 − 2.1431 = 0.856 eV, and its least direct gap among these few points 0.862 eV. The hybrid then took these settings and cycles.

```
ENCUT = 500
NBANDS = 200
GGA = PE
LHFCALC = True
HFSCREEN = 0.20787
PRECFOCK = Fast
```

```
       N       E                     dE             d eps       ncg     rms          rms(c)
DAV:   1    -0.189705287923E+03   -0.18971E+03   -0.45900E+00  5900   0.439E+01    0.209E+01
DAV:   2    -0.189896975519E+03   -0.19169E+00   -0.20881E+00  5940   0.767E+00    0.222E+01
DAV:   3    -0.189886415459E+03    0.10560E-01   -0.12958E-01  5820   0.451E+00    0.184E+01
DAV:   4    -0.189886173834E+03    0.24162E-03   -0.36650E-02  6620   0.197E+00    0.143E+01
DAV:   5    -0.189886407243E+03   -0.23341E-03   -0.45095E-03  4500   0.521E-01    0.108E+01
DAV:   6    -0.189886298797E+03    0.10845E-03   -0.17658E-03  3380   0.232E-01    0.827E+00
DAV:   7    -0.189886232427E+03    0.66370E-04   -0.54621E-04  2400   0.140E-01
   1 F= -.18988623E+03 E0= -.18988623E+03  d E =-.414985E-46
```

These are its levels at every point that was run.

```
 k-point     1 :       0.0000    0.0000    0.0000
  band No.  band energies     occupation
    163       0.4781      2.00000
    164       1.9841      2.00000
    165       3.1358      0.00000
    166       3.5727      0.00000
 k-point     2 :       0.5000    0.0000    0.0000
  band No.  band energies     occupation
    163       0.4766      2.00000
    164       1.8542      2.00000
    165       3.2921      0.00000
    166       3.4701      0.00000
 k-point     3 :       0.0000    0.5000    0.0000
  band No.  band energies     occupation
    163       1.1921      2.00000
    164       1.2314      2.00000
    165       3.5866      0.00000
    166       3.6896      0.00000
 k-point     4 :       0.5000    0.5000    0.0000
  band No.  band energies     occupation
    163       1.1190      2.00000
    164       1.1348      2.00000
    165       3.6236      0.00000
    166       3.6851      0.00000
 k-point     5 :       0.0000    0.0000    0.5000
  band No.  band energies     occupation
    163       1.1040      2.00000
    164       1.1324      2.00000
    165       3.8088      0.00000
    166       3.9429      0.00000
 k-point     6 :       0.5000    0.0000    0.5000
  band No.  band energies     occupation
    163       1.2281      2.00000
    164       1.2771      2.00000
    165       3.7557      0.00000
    166       3.8641      0.00000
 k-point     7 :       0.0000    0.5000    0.5000
  band No.  band energies     occupation
    163       0.4447      2.00000
    164       1.9348      2.00000
    165       3.3446      0.00000
    166       3.4093      0.00000
 k-point     8 :       0.5000    0.5000    0.5000
  band No.  band energies     occupation
    163       0.4261      2.00000
    164       2.0339      2.00000
    165       3.1419      0.00000
    166       3.5091      0.00000
 k-point     9 :      -0.3333    0.3333    0.3333
  band No.  band energies     occupation
    163       0.4394      2.00000
    164       2.0162      2.00000
    165       3.1429      0.00000
    166       3.6140      0.00000
```

The valence top lies at (0.5, 0.5, 0.5) and the conduction bottom at Γ, so the gap is 3.1358 − 2.0339 = 1.102 eV. Among these points the least direct gap is 1.108 eV, at (0.5, 0.5, 0.5). At the same settings the hybrid thus changes the gap by +0.246 eV. Those settings, with no rVV10, a lower cutoff and fewer points, take the gap from r²SCAN+rVV10's 0.870 to 0.856 eV, which no error bar here covers. Against the gap of the spectrum's own bands, HSE06's lies 1.1019 − 0.8696 = 0.2323 eV higher. Moving all their empty levels up by that puts their least direct gap at 0.876 + 0.232 = 1.11 eV.

For an error bar both were run again on a 2×1×1 mesh. First r²SCAN, then HSE06:

```
 k-point     3 :      -0.3333    0.3333    0.3333
  band No.  band energies     occupation
    163       0.6680      2.00000
    164       2.1286      2.00000
    165       3.0063      0.00000
    166       3.4644      0.00000
 k-point     1 :       0.0000    0.0000    0.0000
  band No.  band energies     occupation
    163       0.7000      2.00000
    164       2.1001      2.00000
    165       2.9996      0.00000
    166       3.4363      0.00000
```

```
 k-point     3 :      -0.3333    0.3333    0.3333
  band No.  band energies     occupation
    163       0.4543      2.00000
    164       1.9917      2.00000
    165       3.1705      0.00000
    166       3.6201      0.00000
```

Here the gaps are 2.9996 − 2.1286 = 0.871 eV and 3.1705 − 1.9917 = 1.179 eV, so the hybrid's change is +0.308 eV. HSE06's gaps on the two meshes differ by |1.1019 − 1.1788| = 0.0769 eV.

Heavy atoms' orbitals make up part of the band edges, so r²SCAN was also run with spinors and spin–orbit coupling, self-consistently on a 2×2×2 mesh with the band edges' own points added. These are the edges without the coupling, and then with it, where each level holds one electron.

```
 k-point     8 :       0.5000    0.5000    0.5000
  band No.  band energies     occupation
    163       0.4562      2.00000
    164       1.9370      2.00000
    165       2.7993      0.00000
    166       3.1514      0.00000
 k-point     1 :       0.0000    0.0000    0.0000
  band No.  band energies     occupation
    163       0.4967      2.00000
    164       1.8911      2.00000
    165       2.7939      0.00000
    166       3.2203      0.00000
```

```
 k-point     8 :       0.5000    0.5000    0.5000
  band No.  band energies     occupation
    325       0.4617      1.00000
    326       0.4617      1.00000
    327       1.9292      1.00000
    328       1.9292      1.00000
    329       2.7947      0.00000
    330       2.7947      0.00000
    331       3.1436      0.00000
    332       3.1436      0.00000
 k-point     1 :       0.0000    0.0000    0.0000
  band No.  band energies     occupation
    325       0.5014      1.00000
    326       0.5014      1.00000
    327       1.8804      1.00000
    328       1.8804      1.00000
    329       2.7798      0.00000
    330       2.7798      0.00000
    331       3.2288      0.00000
    332       3.2288      0.00000
```

The gap goes from 2.7939 − 1.9370 = 0.857 eV to 2.7798 − 1.9292 = 0.851 eV, a change of -0.006 eV. Added to HSE06's gap, that gives 1.10 eV. The spectrum below leaves the coupling out.

#### Which transitions are allowed

A transition's oscillator strength along an axis is f = ΔE |r|² / (ħ²/2m), with r the dipole between its two states, read from VASP's file WAVEDER. It is added up over degenerate levels, for one spin. ħ²/2m is 3.810 eV Å². Here and below, physical constants are CODATA's. V1 is the highest filled band and C1 the lowest empty one. Here a transition counts as allowed if f reaches 0.05 along some axis, as forbidden if it stays under 0.001, and as weak in between. These are the lowest at the points of the further run, among those from at most the 11 highest filled bands to at most the 7 lowest empty ones, with r²SCAN+rVV10's own energies.

At (0.375, 0.5, 0.5):

| ΔE (eV) | From | To | r² along x, y, z (Å²) | f along x | f along y | f along z | Kind |
| --- | --- | --- | --- | --- | --- | --- | --- |
| 0.892 | V1 (Zn p 39%, Au p 33% and Zn s 11%) | C1 (Au d 31%, Zn p 28% and Zn s 16%) | 0.0013, 26.7833, 21.8095 | 0.0003 | 6.2705 | 5.1061 | allowed |
| 1.209 | V1 (Zn p 39%, Au p 33% and Zn s 11%) | C2 (Au p 28%, H s 14%, Zn p 12%, Zn d 12% and Cs d 12%) | 0.0056, 0.1690, 0.2998 | 0.0018 | 0.0536 | 0.0951 | allowed |
| 1.681 | V1 (Zn p 39%, Au p 33% and Zn s 11%) | C3 (Zn p 22% and Au p 19%) | 0.1076, 0.0512, 0.0374 | 0.0475 | 0.0226 | 0.0165 | weak |
| 1.772 | V1 (Zn p 39%, Au p 33% and Zn s 11%) | C4 (Zn p 24% and Au p 13%) | 0.0587, 0.1124, 0.0361 | 0.0273 | 0.0523 | 0.0168 | allowed |
| 1.931 | V1 (Zn p 39%, Au p 33% and Zn s 11%) | C5 (Au p 26%, Cs d 14%, Zn p 13% and Cs s 11%) | 0.0018, 0.0051, 0.0028 | 0.0009 | 0.0026 | 0.0014 | weak |
| 2.320 | V2 (Zn p 33%, H s 23% and Au p 16%) | C1 (Au d 31%, Zn p 28% and Zn s 16%) | 0.0065, 0.0043, 0.0034 | 0.0039 | 0.0026 | 0.0021 | weak |
| 2.418 | V1 (Zn p 39%, Au p 33% and Zn s 11%) | C6 (Zn p 19%, Zn s 15%, Au s 12% and H s 10%) | 0.0053, 0.0123, 0.0080 | 0.0034 | 0.0078 | 0.0051 | weak |
| 2.443 | V3 (Zn p 29%, H s 24%, Au p 14% and Zn d 13%) | C1 (Au d 31%, Zn p 28% and Zn s 16%) | 0.0002, 0.0038, 0.0010 | 0.0001 | 0.0024 | 0.0006 | weak |
| 2.603 | V4 (H s 27%, Zn p 25%, Au d 17%, Au p 12% and Zn d 11%) | C1 (Au d 31%, Zn p 28% and Zn s 16%) | 0.7075, 0.0294, 0.4849 | 0.4834 | 0.0201 | 0.3313 | allowed |
| 2.637 | V2 (Zn p 33%, H s 23% and Au p 16%) | C2 (Au p 28%, H s 14%, Zn p 12%, Zn d 12% and Cs d 12%) | 0.0164, 0.0278, 0.0118 | 0.0114 | 0.0193 | 0.0082 | weak |
| 2.642 | V1 (Zn p 39%, Au p 33% and Zn s 11%) | C7 (Zn s 22%, Cs d 15%, Zn p 13%, Cs s 12% and H s 11%) | 0.0033, 0.0632, 0.0289 | 0.0023 | 0.0438 | 0.0201 | weak |
| 2.760 | V3 (Zn p 29%, H s 24%, Au p 14% and Zn d 13%) | C2 (Au p 28%, H s 14%, Zn p 12%, Zn d 12% and Cs d 12%) | 0.0095, 0.0545, 0.0361 | 0.0069 | 0.0395 | 0.0262 | weak |

At (-0.333, 0.333, 0.333):

| ΔE (eV) | From | To | r² along x, y, z (Å²) | f along x | f along y | f along z | Kind |
| --- | --- | --- | --- | --- | --- | --- | --- |
| 0.876 | V1 (Zn p 39%, Au p 33% and Zn s 10%) | C1 (Au d 32%, Zn p 28% and Zn s 16%) | 0.0220, 28.8760, 23.1744 | 0.0051 | 6.6400 | 5.3289 | allowed |
| 1.316 | V1 (Zn p 39%, Au p 33% and Zn s 10%) | C2 (Au p 28%, H s 13%, Zn p 13%, Zn d 11% and Cs d 11%) | 0.0018, 0.0378, 0.0775 | 0.0006 | 0.0131 | 0.0268 | weak |
| 1.601 | V1 (Zn p 39%, Au p 33% and Zn s 10%) | C3 (Au p 22%, Zn p 21% and H s 10%) | 0.0479, 0.0567, 0.0100 | 0.0201 | 0.0238 | 0.0042 | weak |
| 1.844 | V1 (Zn p 39%, Au p 33% and Zn s 10%) | C4 (Zn p 23%, Au p 13% and Zn s 10%) | 0.0264, 0.0984, 0.0275 | 0.0128 | 0.0476 | 0.0133 | weak |
| 2.066 | V1 (Zn p 39%, Au p 33% and Zn s 10%) | C5 (Au p 24%, Zn p 15%, Cs d 12% and Cs s 10%) | 0.0018, 0.0070, 0.0030 | 0.0010 | 0.0038 | 0.0016 | weak |
| 2.322 | V2 (Zn p 34%, H s 21%, Au p 17% and Zn s 11%) | C1 (Au d 32%, Zn p 28% and Zn s 16%) | 0.0005, 0.0014, 0.0008 | 0.0003 | 0.0008 | 0.0005 | forbidden |
| 2.402 | V3 (Zn p 28%, H s 25%, Zn d 14% and Au p 14%) | C1 (Au d 32%, Zn p 28% and Zn s 16%) | 0.0046, 0.0014, 0.0039 | 0.0029 | 0.0009 | 0.0025 | weak |
| 2.526 | V1 (Zn p 39%, Au p 33% and Zn s 10%) | C6 (Zn p 19%, H s 15% and Zn s 14%) | 0.0013, 0.0132, 0.0198 | 0.0009 | 0.0088 | 0.0131 | weak |
| 2.575 | V4 (H s 26%, Zn p 25%, Au d 17%, Au p 12% and Zn d 11%) | C1 (Au d 32%, Zn p 28% and Zn s 16%) | 0.6607, 0.0239, 0.4531 | 0.4465 | 0.0161 | 0.3062 | allowed |
| 2.634 | V1 (Zn p 39%, Au p 33% and Zn s 10%) | C7 (Zn s 19%, H s 12% and Cs d 11%) | 0.0139, 0.3154, 0.0555 | 0.0096 | 0.2181 | 0.0384 | allowed |
| 2.761 | V2 (Zn p 34%, H s 21%, Au p 17% and Zn s 11%) | C2 (Au p 28%, H s 13%, Zn p 13%, Zn d 11% and Cs d 11%) | 0.0027, 0.0275, 0.0283 | 0.0020 | 0.0199 | 0.0205 | weak |
| 2.841 | V3 (Zn p 28%, H s 25%, Zn d 14% and Au p 14%) | C2 (Au p 28%, H s 13%, Zn p 13%, Zn d 11% and Cs d 11%) | 0.0452, 0.0010, 0.0553 | 0.0337 | 0.0008 | 0.0413 | weak |

At Γ:

| ΔE (eV) | From | To | r² along x, y, z (Å²) | f along x | f along y | f along z | Kind |
| --- | --- | --- | --- | --- | --- | --- | --- |
| 0.902 | V1 (Zn p 38%, Au p 32% and Zn s 10%) | C1 (Au d 32%, Zn p 27% and Zn s 17%) | 0.0282, 32.8343, 21.2753 | 0.0067 | 7.7708 | 5.0352 | allowed |
| 1.319 | V1 (Zn p 38%, Au p 32% and Zn s 10%) | C2 (Au p 31%, Zn p 14%, H s 12%, Zn d 12% and Cs d 10%) | 0.1713, 0.1975, 0.6284 | 0.0593 | 0.0683 | 0.2175 | allowed |
| 1.701 | V1 (Zn p 38%, Au p 32% and Zn s 10%) | C3 (Au p 25%, Zn p 18% and H s 11%) | 0.0002, 0.0152, 0.0127 | 0.0001 | 0.0068 | 0.0057 | weak |
| 1.824 | V1 (Zn p 38%, Au p 32% and Zn s 10%) | C4 (Zn p 27%, Au p 15% and Au d 10%) | 0.0020, 0.0002, 0.0000 | 0.0010 | 0.0001 | 0.0000 | forbidden |
| 2.271 | V1 (Zn p 38%, Au p 32% and Zn s 10%) | C5 (Zn s 25%, Au p 13% and Cs d 11%) | 0.0136, 0.0041, 0.0221 | 0.0081 | 0.0024 | 0.0132 | weak |
| 2.286 | V2 (Zn p 36%, H s 20%, Au p 18% and Zn s 11%) | C1 (Au d 32%, Zn p 27% and Zn s 17%) | 0.0000, 0.0006, 0.0007 | 0.0000 | 0.0003 | 0.0004 | forbidden |
| 2.409 | V1 (Zn p 38%, Au p 32% and Zn s 10%) | C6 (Zn s 35%, Zn p 14%, Cs d 11% and Au d 11%) | 0.6205, 0.0264, 0.9897 | 0.3924 | 0.0167 | 0.6258 | allowed |
| 2.465 | V3 (H s 26%, Zn p 26%, Zn d 15% and Au p 14%) | C1 (Au d 32%, Zn p 27% and Zn s 17%) | 0.0080, 0.0003, 0.0080 | 0.0052 | 0.0002 | 0.0052 | weak |
| 2.550 | V1 (Zn p 38%, Au p 32% and Zn s 10%) | C7 (Cs d 16% and Zn p 14%) | 0.0043, 0.0046, 0.0250 | 0.0029 | 0.0031 | 0.0167 | weak |
| 2.586 | V4 (H s 26%, Zn p 26%, Au d 17%, Au p 12% and Zn d 11%) | C1 (Au d 32%, Zn p 27% and Zn s 17%) | 0.5663, 0.0072, 0.3402 | 0.3844 | 0.0049 | 0.2309 | allowed |
| 2.703 | V2 (Zn p 36%, H s 20%, Au p 18% and Zn s 11%) | C2 (Au p 31%, Zn p 14%, H s 12%, Zn d 12% and Cs d 10%) | 0.0010, 0.0061, 0.0000 | 0.0007 | 0.0043 | 0.0000 | weak |
| 2.851 | V5 (H s 32%, Zn p 29% and Zn d 12%) | C1 (Au d 32%, Zn p 27% and Zn s 17%) | 0.0001, 0.0003, 0.0014 | 0.0001 | 0.0002 | 0.0011 | weak |

The lowest transition, at (-0.333, 0.333, 0.333), goes from Zn p 39%, Au p 33% and Zn s 10% to Au d 32%, Zn p 28% and Zn s 16%. It is allowed, with f = 6.640 along y.

#### The spectrum

These are rows of VASP's imaginary part, every 0.1 eV and then every 0.5, on the 4×3×3 mesh, from just under the gap, before any shift.

```
  frequency dependent IMAGINARY DIELECTRIC FUNCTION (independent particle, no local field effects) density-density
     E(ev)      X         Y         Z
    0.600000    0.000001    0.003178    0.002450
    0.700000    0.000129    0.436560    0.333844
    0.800000    0.002714    8.400289    6.346474
    0.900000    0.009373   25.557009   18.656385
    1.000000    0.028070   25.057227   16.501520
    1.100000    0.071672   23.588080   14.613090
    1.200000    0.048021   12.926422    7.691934
    1.300000    0.012240    2.506274    1.485414
    1.400000    0.012353    0.257389    0.272385
    1.500000    0.016025    0.156268    0.209485
    1.600000    0.094231    0.225581    0.306396
    1.700000    0.222292    0.782903    0.852882
    1.800000    0.122953    2.069766    1.748351
    1.900000    0.074060    4.156520    2.575856
    2.000000    0.156460    6.426473    3.005183
    2.100000    0.151978    3.593191    1.542480
    2.200000    0.097258    0.883551    0.428782
    2.300000    0.148676    0.671533    0.454259
    2.400000    0.201810    0.439597    0.391283
    2.500000    0.558639    0.416404    0.632788
    2.600000    1.054217    0.683164    0.898653
    2.700000    0.852571    0.879609    0.741918
    2.800000    0.879792    0.852171    0.987402
    2.900000    0.759518    1.175365    1.127286
    3.000000    0.747896    1.537293    1.247122
    3.100000    1.420472    1.643015    1.455509
    3.200000    1.828944    1.662520    1.980016
    3.300000    1.498860    1.560484    1.822316
    3.400000    1.696014    1.659172    1.943571
    3.500000    2.065332    2.186274    2.949338
    3.600000    2.477195    2.287958    3.010333
    3.700000    3.287085    2.853534    3.060746
    3.800000    3.607134    3.625179    3.381866
    3.900000    3.796694    3.638453    3.422630
    4.000000    3.941827    3.476524    3.145126
    4.100000    4.273578    3.669396    3.544920
    4.200000    4.889875    3.428717    4.257182
    4.300000    5.356001    3.382704    4.964931
    4.400000    4.787589    3.217338    4.830486
    4.500000    3.856052    2.943935    4.007587
    4.600000    3.938259    3.074466    3.357792
    4.700000    4.241776    3.146536    3.352112
    4.800000    4.534473    3.541095    3.382170
    4.900000    4.969079    4.324906    3.646716
    5.000000    5.405006    4.786885    4.329951
    5.100000    5.955162    4.891182    4.779997
    5.200000    6.245156    4.964845    5.031202
    5.300000    5.981055    4.623977    4.723000
    5.400000    5.782158    4.355084    4.529136
    5.500000    5.252076    3.829355    4.105090
    5.600000    4.893092    3.662000    3.831229
    5.700000    4.659737    3.726238    3.664641
    5.800000    5.059322    3.729316    3.579099
    5.900000    5.218747    3.819626    3.692326
    6.000000    4.735231    3.822206    3.466541
    6.100000    4.623292    3.861193    3.451867
    6.200000    4.164688    3.659232    3.309553
    6.300000    3.885852    3.391391    3.154356
    6.400000    3.676872    3.009623    3.076543
    6.500000    3.655734    2.673655    3.011585
    6.600000    3.736971    2.750312    2.816084
    6.700000    3.526980    2.617571    2.662898
    6.800000    3.309158    2.324272    2.613166
    6.900000    3.017646    2.183148    2.557645
    7.000000    2.723173    2.212643    2.590491
    7.100000    2.650296    2.180878    2.606036
    7.200000    2.560240    2.226515    2.551711
    7.300000    2.421196    2.285912    2.404105
    7.400000    2.244835    2.179567    2.262888
    7.500000    2.223960    2.021396    2.286984
    7.600000    2.292031    2.003818    2.389923
    7.700000    2.312995    2.015054    2.289667
    7.800000    2.217300    1.941066    2.108128
    7.900000    2.071704    1.856411    2.081635
    8.000000    1.980264    1.842862    2.106415
    8.100000    2.068845    1.832634    2.054633
    8.200000    2.165060    1.843257    2.065247
    8.300000    2.118558    1.800708    2.029906
    8.400000    1.927354    1.688285    1.945939
    8.500000    1.755052    1.567548    1.850857
    8.600000    1.743117    1.525246    1.807123
    8.700000    1.802535    1.555122    1.746480
    8.800000    1.783277    1.571892    1.727586
    8.900000    1.757059    1.518688    1.677680
    9.000000    1.774701    1.439101    1.658536
    9.100000    1.748209    1.396461    1.705472
    9.200000    1.629792    1.366266    1.646546
    9.300000    1.549105    1.326487    1.565617
    9.400000    1.523888    1.296778    1.516899
    9.500000    1.522861    1.295675    1.498281
    9.600000    1.494709    1.301830    1.464525
    9.700000    1.432124    1.285938    1.414304
    9.800000    1.408067    1.298032    1.468539
    9.900000    1.463740    1.310911    1.521693
   10.000000    1.487042    1.326024    1.492420
   10.100000    1.461655    1.321431    1.464280
   10.200000    1.434360    1.287708    1.429393
   10.300000    1.393932    1.288008    1.444518
   10.400000    1.396086    1.323321    1.484117
   10.500000    1.427848    1.293195    1.408205
   10.600000    1.430052    1.269517    1.348085
   10.700000    1.412146    1.261913    1.343069
   10.800000    1.424934    1.288149    1.353270
   11.000000    1.422751    1.390940    1.439534
   11.500000    1.361160    1.461249    1.416425
   12.000000    1.357073    1.546979    1.383468
   12.500000    1.318644    1.767531    1.527693
   13.000000    1.419747    1.729785    1.579695
   13.500000    1.409175    1.627178    1.596140
   14.000000    1.369999    1.575865    1.451805
   14.500000    1.360454    1.488617    1.300524
   15.000000    1.430508    1.389817    1.295086
   15.500000    1.318172    1.254564    1.217042
   16.000000    1.253053    1.187349    1.240121
   16.500000    1.180856    1.182576    1.179265
   17.000000    1.083950    1.077105    1.056623
   17.500000    0.996554    1.043380    1.041177
   18.000000    0.954510    1.007619    0.962528
   18.500000    0.909881    0.905197    0.976191
   19.000000    0.912501    0.901519    0.951513
   19.500000    0.879506    0.872831    0.920046
   20.000000    0.826020    0.775759    0.814829
   20.500000    0.741725    0.754715    0.704647
   21.000000    0.699653    0.668187    0.635704
   21.500000    0.598480    0.577957    0.579900
   22.000000    0.519421    0.511791    0.508075
   22.500000    0.512912    0.484762    0.502885
   23.000000    0.430340    0.433025    0.443945
```

Every transition under 30 eV was moved up by the 0.232 eV that brings the gap to HSE06's, with its dipole kept, and ε₁ was found again. That takes the mean static permittivity from 7.90 to 7.10, with principal values from 3.82 to 13.09.

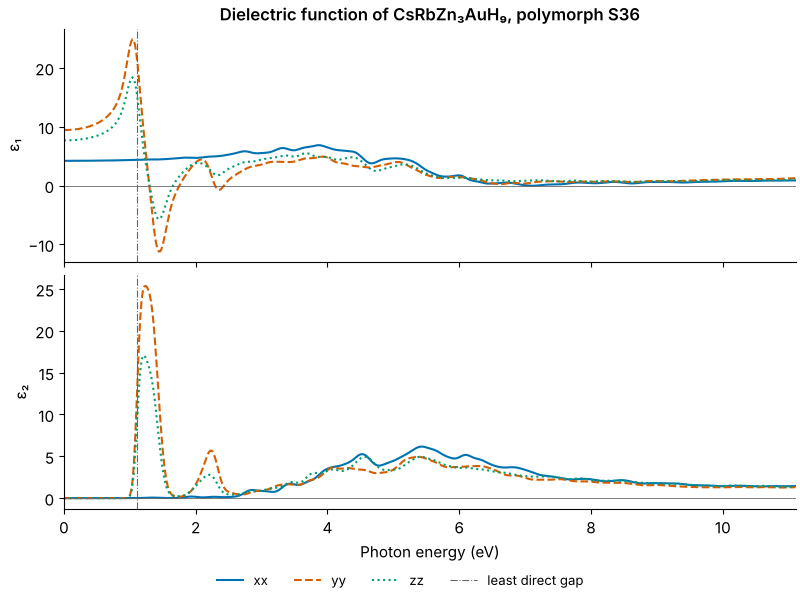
The real (top) and imaginary (bottom) diagonal parts of the dielectric tensor from independent transitions in r²SCAN+rVV10, moved up by 0.23 eV to HSE06's gap, smoothed by 0.05 eV.

The table gives the tensor that results, in the axes above, each value as a mean over 0.02 eV. The complex index is n + ik = √ε, the absorption coefficient is α = 4πk/λ, and the reflectance face on is |(√ε − 1)/(√ε + 1)|². In the table n, k and α are those of the mean of the tensor's diagonal, and R is the mean over its three principal polarisations.

| Energy (eV) | ε₁ xx | ε₁ yy | ε₁ zz | ε₁ xy | ε₁ xz | ε₁ yz | ε₂ xx | ε₂ yy | ε₂ zz | ε₂ xy | ε₂ xz | ε₂ yz | n | k | α (1/µm) | R (%) |
| --- | --- | --- | --- | --- | --- | --- | --- | --- | --- | --- | --- | --- | --- | --- | --- | --- |
| 0.0 | 4.20 | 9.42 | 7.67 | 0.14 | 0.22 | -4.46 | 0.00 | 0.00 | 0.00 | 0.00 | 0.00 | 0.00 | 2.664 | 0.000 | 0.00 | 18.4 |
| 0.2 | 4.21 | 9.57 | 7.77 | 0.14 | 0.22 | -4.58 | 0.00 | 0.00 | 0.00 | 0.00 | 0.00 | 0.00 | 2.680 | 0.000 | 0.00 | 18.5 |
| 0.3 | 4.21 | 9.77 | 7.91 | 0.14 | 0.22 | -4.74 | 0.00 | 0.00 | 0.00 | 0.00 | 0.00 | 0.00 | 2.701 | 0.000 | 0.00 | 18.7 |
| 0.4 | 4.22 | 10.08 | 8.12 | 0.15 | 0.22 | -4.99 | 0.00 | 0.00 | 0.00 | 0.00 | 0.00 | 0.00 | 2.734 | 0.000 | 0.00 | 18.9 |
| 0.5 | 4.23 | 10.52 | 8.43 | 0.15 | 0.22 | -5.35 | 0.00 | 0.00 | 0.00 | 0.00 | 0.00 | 0.00 | 2.780 | 0.000 | 0.00 | 19.3 |
| 0.6 | 4.24 | 11.17 | 8.88 | 0.16 | 0.22 | -5.87 | 0.00 | 0.00 | 0.00 | 0.00 | 0.00 | 0.00 | 2.846 | 0.000 | 0.00 | 19.7 |
| 0.7 | 4.26 | 12.14 | 9.55 | 0.16 | 0.22 | -6.67 | 0.00 | 0.00 | 0.00 | 0.00 | 0.00 | 0.00 | 2.942 | 0.000 | 0.00 | 20.4 |
| 0.8 | 4.28 | 13.72 | 10.66 | 0.17 | 0.22 | -7.97 | 0.00 | 0.00 | 0.00 | 0.00 | 0.00 | 0.00 | 3.091 | 0.000 | 0.00 | 21.3 |
| 0.9 | 4.30 | 16.86 | 12.88 | 0.16 | 0.23 | -10.59 | 0.00 | 0.00 | 0.00 | 0.00 | 0.00 | 0.00 | 3.369 | 0.000 | 0.00 | 22.9 |
| 1.0 | 4.33 | 24.30 | 18.23 | 0.12 | 0.27 | -16.86 | 0.00 | 0.00 | 0.00 | 0.00 | 0.00 | 0.00 | 3.952 | 0.000 | 0.00 | 25.3 |
| 1.1 | 4.37 | 24.68 | 17.88 | 0.30 | 0.13 | -16.78 | 0.00 | 0.00 | 0.00 | 0.00 | 0.00 | 0.00 | 3.955 | 0.000 | 0.00 | 25.4 |
| 1.2 | 4.41 | 9.35 | 5.87 | 0.91 | -0.36 | -3.18 | 0.02 | 26.03 | 17.93 | -0.07 | 0.07 | -21.57 | 3.362 | 2.181 | 26.52 | 29.0 |
| 1.3 | 4.44 | 0.09 | 0.39 | 0.77 | -0.24 | 4.01 | 0.06 | 25.42 | 15.92 | 0.89 | -0.70 | -20.10 | 2.787 | 2.476 | 32.62 | 30.1 |
| 1.4 | 4.42 | -11.48 | -6.13 | -0.23 | 0.56 | 12.75 | 0.06 | 17.51 | 10.56 | 0.91 | -0.72 | -13.57 | 1.727 | 2.716 | 38.54 | 33.2 |
| 1.5 | 4.46 | -10.78 | -5.16 | -0.42 | 0.72 | 11.91 | 0.02 | 4.56 | 2.69 | 0.25 | -0.20 | -3.48 | 0.593 | 2.044 | 31.08 | 37.2 |
| 1.6 | 4.54 | -4.39 | -1.13 | -0.17 | 0.53 | 6.91 | 0.01 | 0.39 | 0.32 | 0.04 | -0.03 | -0.31 | 0.198 | 0.606 | 9.83 | 40.5 |
| 1.7 | 4.61 | -1.06 | 0.88 | -0.09 | 0.46 | 4.34 | 0.01 | 0.19 | 0.25 | 0.04 | -0.03 | -0.17 | 1.217 | 0.062 | 1.06 | 39.9 |
| 1.8 | 4.73 | 0.97 | 2.23 | -0.06 | 0.40 | 2.78 | 0.06 | 0.16 | 0.21 | 0.01 | -0.05 | -0.15 | 1.627 | 0.044 | 0.80 | 34.7 |
| 1.9 | 4.75 | 2.64 | 3.28 | -0.03 | 0.45 | 1.53 | 0.20 | 0.57 | 0.67 | -0.07 | -0.12 | -0.47 | 1.891 | 0.127 | 2.44 | 10.5 |
| 2.0 | 4.67 | 4.00 | 3.90 | 0.13 | 0.54 | 0.53 | 0.16 | 1.53 | 1.40 | -0.15 | -0.03 | -1.30 | 2.061 | 0.250 | 5.07 | 13.9 |
| 2.1 | 4.78 | 4.66 | 3.79 | 0.37 | 0.41 | 0.43 | 0.07 | 3.30 | 2.32 | -0.04 | 0.04 | -2.65 | 2.146 | 0.442 | 9.41 | 17.4 |
| 2.2 | 4.93 | 3.37 | 2.99 | 0.39 | 0.35 | 1.52 | 0.13 | 5.93 | 2.95 | 0.35 | -0.18 | -4.01 | 2.071 | 0.725 | 16.17 | 21.2 |
| 2.3 | 4.95 | -0.77 | 1.57 | -0.06 | 0.64 | 4.05 | 0.17 | 5.09 | 2.21 | 0.45 | -0.28 | -3.23 | 1.591 | 0.783 | 18.26 | 26.3 |
| 2.4 | 5.06 | -0.57 | 2.01 | -0.15 | 0.78 | 3.85 | 0.10 | 1.37 | 0.62 | 0.09 | -0.09 | -0.82 | 1.490 | 0.234 | 5.70 | 31.6 |
| 2.5 | 5.25 | 1.06 | 2.92 | 0.06 | 0.78 | 2.79 | 0.13 | 0.71 | 0.44 | 0.01 | -0.03 | -0.33 | 1.759 | 0.120 | 3.05 | 25.4 |
| 2.6 | 5.47 | 1.78 | 3.36 | 0.13 | 0.90 | 2.29 | 0.17 | 0.50 | 0.40 | 0.11 | 0.01 | -0.19 | 1.882 | 0.095 | 2.51 | 14.9 |
| 2.7 | 5.82 | 2.47 | 3.91 | 0.13 | 1.09 | 1.92 | 0.38 | 0.40 | 0.50 | 0.17 | 0.21 | -0.13 | 2.019 | 0.106 | 2.89 | 11.4 |
| 2.8 | 5.80 | 3.09 | 4.06 | 0.05 | 0.94 | 1.57 | 0.97 | 0.55 | 0.88 | 0.27 | 0.64 | -0.09 | 2.086 | 0.191 | 5.43 | 12.3 |
| 2.9 | 5.43 | 3.36 | 4.09 | -0.11 | 0.61 | 1.30 | 0.95 | 0.86 | 0.79 | 0.17 | 0.59 | -0.25 | 2.082 | 0.208 | 6.11 | 12.7 |
| 3.0 | 5.53 | 3.52 | 4.47 | 0.00 | 0.56 | 1.20 | 0.85 | 0.87 | 0.88 | -0.04 | 0.57 | -0.39 | 2.133 | 0.203 | 6.18 | 13.4 |
| 3.1 | 5.57 | 3.96 | 4.58 | 0.27 | 0.35 | 1.16 | 0.81 | 1.02 | 1.10 | 0.08 | 0.40 | -0.57 | 2.180 | 0.224 | 7.03 | 14.5 |
| 3.2 | 5.94 | 4.07 | 4.76 | 0.20 | 0.63 | 1.41 | 0.69 | 1.44 | 1.18 | 0.33 | 0.10 | -0.73 | 2.232 | 0.247 | 8.01 | 15.6 |
| 3.3 | 6.47 | 4.03 | 5.01 | 0.10 | 1.06 | 1.64 | 1.16 | 1.61 | 1.37 | 0.46 | 0.34 | -0.42 | 2.294 | 0.301 | 10.06 | 16.4 |
| 3.4 | 6.20 | 3.98 | 5.15 | -0.24 | 0.94 | 1.45 | 1.80 | 1.68 | 1.84 | 0.50 | 0.91 | -0.17 | 2.294 | 0.387 | 13.34 | 16.6 |
| 3.5 | 5.89 | 4.04 | 4.80 | -0.34 | 0.49 | 1.41 | 1.61 | 1.60 | 1.95 | 0.18 | 0.84 | -0.16 | 2.249 | 0.382 | 13.56 | 16.0 |
| 3.6 | 6.36 | 4.45 | 5.29 | -0.25 | 0.66 | 1.29 | 1.55 | 1.57 | 1.75 | 0.12 | 0.68 | 0.03 | 2.342 | 0.347 | 12.65 | 16.8 |
| 3.7 | 6.52 | 4.69 | 5.62 | -0.30 | 0.57 | 1.13 | 2.01 | 2.09 | 2.69 | -0.01 | 0.92 | -0.01 | 2.414 | 0.469 | 17.58 | 18.6 |
| 3.8 | 6.76 | 4.64 | 4.93 | -0.13 | 0.48 | 1.13 | 2.23 | 2.22 | 3.07 | -0.10 | 0.70 | 0.05 | 2.392 | 0.524 | 20.20 | 18.7 |
| 3.9 | 6.91 | 4.96 | 4.85 | -0.11 | 0.78 | 0.86 | 3.04 | 2.62 | 2.96 | -0.08 | 0.78 | 0.19 | 2.433 | 0.590 | 23.34 | 19.6 |
| 4.0 | 6.45 | 4.86 | 4.90 | -0.02 | 0.83 | 0.51 | 3.55 | 3.39 | 3.25 | -0.17 | 1.04 | -0.21 | 2.427 | 0.700 | 28.37 | 20.5 |
| 4.1 | 6.11 | 4.03 | 4.44 | 0.09 | 0.82 | 0.95 | 3.78 | 3.76 | 3.53 | -0.16 | 1.39 | -0.73 | 2.341 | 0.787 | 32.72 | 20.7 |
| 4.2 | 5.98 | 3.82 | 4.38 | 0.21 | 0.51 | 1.44 | 3.85 | 3.43 | 3.16 | -0.23 | 1.69 | -0.42 | 2.302 | 0.756 | 32.18 | 20.1 |
| 4.3 | 5.86 | 3.63 | 4.73 | 0.62 | 0.25 | 1.58 | 4.18 | 3.67 | 3.39 | -0.16 | 1.68 | -0.27 | 2.322 | 0.807 | 35.18 | 21.1 |
| 4.4 | 5.82 | 3.31 | 4.88 | 0.85 | 0.19 | 1.91 | 4.61 | 3.47 | 3.97 | 0.42 | 1.97 | 0.28 | 2.327 | 0.863 | 38.47 | 21.7 |
| 4.5 | 5.07 | 3.27 | 4.34 | 0.46 | -0.49 | 1.48 | 5.36 | 3.42 | 4.84 | 1.03 | 2.20 | 0.95 | 2.284 | 0.994 | 45.32 | 22.2 |
| 4.6 | 3.92 | 3.05 | 3.26 | -0.22 | -1.04 | 0.78 | 5.08 | 3.33 | 4.98 | 1.07 | 1.82 | 1.11 | 2.125 | 1.051 | 49.00 | 21.8 |
| 4.7 | 3.70 | 3.12 | 2.41 | -0.49 | -1.12 | 0.27 | 4.06 | 2.96 | 4.31 | 0.65 | 1.35 | 0.55 | 1.994 | 0.947 | 45.12 | 20.1 |
| 4.8 | 4.36 | 3.44 | 2.58 | -0.47 | -1.07 | 0.55 | 3.82 | 3.02 | 3.44 | 0.61 | 1.24 | 0.19 | 2.041 | 0.840 | 40.86 | 19.0 |
| 4.9 | 4.55 | 3.59 | 2.99 | -0.74 | -1.17 | 0.75 | 4.17 | 3.09 | 3.34 | 0.49 | 1.13 | 0.21 | 2.102 | 0.841 | 41.76 | 19.6 |
| 5.0 | 4.63 | 3.94 | 3.21 | -0.85 | -1.25 | 0.80 | 4.42 | 3.35 | 3.36 | 0.19 | 1.10 | 0.39 | 2.160 | 0.859 | 43.55 | 20.2 |
| 5.1 | 4.60 | 4.06 | 3.54 | -0.81 | -1.54 | 0.76 | 4.84 | 4.07 | 3.51 | -0.14 | 0.90 | 0.45 | 2.222 | 0.931 | 48.14 | 21.7 |
| 5.2 | 4.44 | 3.49 | 3.65 | -0.55 | -1.57 | 0.72 | 5.26 | 4.74 | 4.15 | -0.35 | 0.62 | 0.62 | 2.231 | 1.057 | 55.70 | 23.3 |
| 5.3 | 4.13 | 2.94 | 3.31 | -0.40 | -1.62 | 0.53 | 5.77 | 4.85 | 4.62 | -0.31 | 0.29 | 0.70 | 2.192 | 1.159 | 62.25 | 24.5 |
| 5.4 | 3.40 | 2.34 | 2.68 | -0.36 | -1.42 | 0.31 | 6.22 | 5.00 | 5.03 | -0.38 | 0.27 | 0.74 | 2.111 | 1.283 | 70.24 | 25.8 |
| 5.5 | 2.57 | 1.76 | 2.00 | -0.20 | -1.79 | 0.11 | 6.07 | 4.70 | 4.78 | -0.49 | 0.03 | 0.50 | 1.963 | 1.320 | 73.60 | 26.3 |
| 5.6 | 2.12 | 1.50 | 1.69 | -0.01 | -1.52 | 0.22 | 5.85 | 4.44 | 4.60 | -0.51 | -0.54 | 0.35 | 1.876 | 1.323 | 75.10 | 25.8 |
| 5.7 | 1.57 | 1.21 | 1.32 | 0.30 | -1.14 | 0.29 | 5.46 | 4.02 | 4.27 | -0.44 | -0.63 | 0.43 | 1.754 | 1.306 | 75.47 | 25.0 |
| 5.8 | 1.52 | 1.38 | 1.30 | 0.43 | -0.92 | 0.07 | 4.99 | 3.67 | 3.89 | -0.08 | -0.54 | 0.45 | 1.705 | 1.227 | 72.16 | 23.0 |
| 5.9 | 1.55 | 1.50 | 1.27 | 0.30 | -0.95 | 0.10 | 4.71 | 3.70 | 3.75 | 0.15 | -0.44 | 0.20 | 1.694 | 1.196 | 71.51 | 22.5 |
| 6.0 | 1.85 | 1.43 | 1.35 | 0.18 | -1.13 | 0.21 | 4.84 | 3.73 | 3.55 | 0.28 | -0.63 | 0.26 | 1.712 | 1.180 | 71.73 | 22.4 |
| 6.1 | 1.32 | 1.38 | 1.32 | -0.02 | -0.88 | 0.17 | 5.30 | 3.78 | 3.69 | 0.37 | -1.12 | 0.18 | 1.703 | 1.250 | 77.31 | 23.2 |
| 6.2 | 0.77 | 1.18 | 1.10 | -0.25 | -0.40 | 0.32 | 4.83 | 3.82 | 3.53 | 0.26 | -1.03 | 0.21 | 1.613 | 1.259 | 79.14 | 23.1 |
| 6.3 | 0.66 | 0.99 | 1.10 | -0.26 | -0.25 | 0.24 | 4.69 | 3.85 | 3.46 | 0.10 | -0.99 | 0.37 | 1.585 | 1.262 | 80.59 | 23.1 |
| 6.4 | 0.32 | 0.60 | 0.93 | -0.25 | 0.06 | 0.10 | 4.33 | 3.77 | 3.38 | 0.03 | -0.83 | 0.32 | 1.499 | 1.277 | 82.81 | 23.5 |
| 6.5 | 0.33 | 0.38 | 0.88 | -0.19 | 0.10 | 0.12 | 3.95 | 3.48 | 3.19 | -0.02 | -0.57 | 0.16 | 1.433 | 1.235 | 81.35 | 22.8 |
| 6.6 | 0.40 | 0.20 | 0.88 | -0.22 | 0.05 | 0.29 | 3.71 | 3.15 | 3.09 | 0.00 | -0.43 | 0.24 | 1.388 | 1.196 | 79.99 | 22.2 |
| 6.7 | 0.51 | 0.30 | 0.80 | -0.20 | -0.02 | 0.16 | 3.64 | 2.74 | 3.04 | -0.13 | -0.40 | 0.39 | 1.364 | 1.150 | 78.12 | 21.1 |
| 6.8 | 0.46 | 0.52 | 0.72 | -0.08 | -0.05 | 0.05 | 3.72 | 2.71 | 2.87 | -0.10 | -0.42 | 0.27 | 1.364 | 1.136 | 78.32 | 20.5 |
| 6.9 | 0.20 | 0.38 | 0.77 | -0.09 | -0.01 | 0.10 | 3.62 | 2.70 | 2.70 | -0.05 | -0.49 | 0.25 | 1.321 | 1.139 | 79.63 | 20.7 |
| 7.0 | 0.05 | 0.32 | 0.82 | -0.07 | 0.15 | 0.03 | 3.39 | 2.42 | 2.64 | -0.04 | -0.49 | 0.27 | 1.273 | 1.107 | 78.51 | 20.0 |
| 7.1 | -0.05 | 0.49 | 0.86 | -0.11 | 0.26 | 0.02 | 3.11 | 2.20 | 2.56 | 0.00 | -0.36 | 0.17 | 1.243 | 1.054 | 75.87 | 19.0 |
| 7.2 | 0.01 | 0.67 | 0.92 | -0.11 | 0.23 | 0.10 | 2.81 | 2.20 | 2.57 | -0.07 | -0.22 | 0.16 | 1.248 | 1.013 | 73.90 | 18.1 |
| 7.3 | 0.15 | 0.68 | 0.86 | -0.05 | 0.19 | 0.08 | 2.67 | 2.20 | 2.61 | -0.02 | -0.20 | 0.21 | 1.250 | 0.997 | 73.80 | 17.6 |
| 7.4 | 0.18 | 0.77 | 0.79 | -0.11 | 0.21 | 0.05 | 2.59 | 2.19 | 2.57 | 0.02 | -0.16 | 0.19 | 1.244 | 0.985 | 73.88 | 17.3 |
| 7.5 | 0.20 | 0.73 | 0.67 | -0.13 | 0.19 | 0.05 | 2.47 | 2.29 | 2.47 | -0.01 | -0.13 | 0.19 | 1.225 | 0.983 | 74.74 | 17.4 |
| 7.6 | 0.25 | 0.60 | 0.73 | -0.16 | 0.24 | 0.00 | 2.30 | 2.22 | 2.28 | 0.00 | -0.09 | 0.16 | 1.194 | 0.949 | 73.06 | 16.7 |
| 7.7 | 0.42 | 0.58 | 0.84 | -0.18 | 0.22 | 0.04 | 2.21 | 2.07 | 2.27 | -0.07 | 0.02 | 0.07 | 1.200 | 0.909 | 70.94 | 15.6 |
| 7.8 | 0.53 | 0.68 | 0.85 | -0.15 | 0.15 | 0.14 | 2.27 | 1.99 | 2.37 | -0.07 | 0.09 | 0.10 | 1.225 | 0.902 | 71.28 | 15.2 |
| 7.9 | 0.49 | 0.69 | 0.66 | -0.17 | 0.05 | 0.12 | 2.32 | 2.02 | 2.35 | -0.07 | 0.08 | 0.19 | 1.210 | 0.923 | 73.87 | 15.7 |
| 8.0 | 0.40 | 0.63 | 0.64 | -0.20 | 0.02 | 0.06 | 2.26 | 1.97 | 2.14 | -0.11 | 0.04 | 0.19 | 1.174 | 0.906 | 73.43 | 15.4 |
| 8.1 | 0.39 | 0.65 | 0.74 | -0.20 | 0.01 | 0.07 | 2.12 | 1.88 | 2.08 | -0.19 | 0.03 | 0.18 | 1.163 | 0.871 | 71.48 | 14.6 |
| 8.2 | 0.49 | 0.70 | 0.76 | -0.12 | 0.02 | 0.03 | 1.99 | 1.85 | 2.11 | -0.25 | 0.00 | 0.19 | 1.170 | 0.848 | 70.46 | 13.8 |
| 8.3 | 0.63 | 0.71 | 0.73 | -0.05 | 0.05 | 0.01 | 2.03 | 1.84 | 2.07 | -0.23 | 0.01 | 0.14 | 1.179 | 0.838 | 70.53 | 13.5 |
| 8.4 | 0.61 | 0.71 | 0.75 | -0.03 | 0.04 | 0.06 | 2.14 | 1.84 | 2.05 | -0.22 | 0.05 | 0.15 | 1.186 | 0.847 | 72.14 | 13.7 |
| 8.5 | 0.47 | 0.65 | 0.69 | 0.00 | 0.01 | 0.02 | 2.16 | 1.82 | 2.05 | -0.23 | 0.06 | 0.19 | 1.162 | 0.865 | 74.52 | 14.2 |
| 8.6 | 0.34 | 0.60 | 0.63 | 0.08 | 0.00 | -0.01 | 2.00 | 1.73 | 1.98 | -0.23 | 0.06 | 0.16 | 1.118 | 0.852 | 74.26 | 14.2 |
| 8.7 | 0.40 | 0.61 | 0.63 | 0.14 | -0.02 | 0.00 | 1.79 | 1.60 | 1.88 | -0.15 | 0.06 | 0.15 | 1.092 | 0.804 | 70.90 | 13.1 |
| 8.8 | 0.55 | 0.70 | 0.65 | 0.12 | 0.00 | -0.04 | 1.74 | 1.53 | 1.83 | -0.06 | 0.07 | 0.17 | 1.106 | 0.767 | 68.44 | 12.0 |
| 8.9 | 0.62 | 0.78 | 0.67 | 0.06 | -0.05 | -0.10 | 1.78 | 1.54 | 1.76 | -0.03 | 0.10 | 0.11 | 1.123 | 0.755 | 68.08 | 11.6 |
| 9.0 | 0.59 | 0.77 | 0.70 | 0.02 | -0.09 | -0.05 | 1.80 | 1.57 | 1.74 | -0.03 | 0.08 | 0.04 | 1.124 | 0.758 | 69.11 | 11.6 |
| 9.1 | 0.60 | 0.73 | 0.71 | -0.01 | -0.12 | -0.01 | 1.76 | 1.55 | 1.69 | -0.07 | 0.04 | 0.04 | 1.113 | 0.748 | 69.03 | 11.4 |
| 9.2 | 0.61 | 0.72 | 0.76 | 0.04 | -0.11 | 0.01 | 1.77 | 1.46 | 1.65 | -0.12 | 0.00 | 0.04 | 1.111 | 0.732 | 68.28 | 11.0 |
| 9.3 | 0.55 | 0.76 | 0.78 | 0.10 | -0.09 | 0.04 | 1.77 | 1.41 | 1.69 | -0.06 | 0.00 | 0.07 | 1.111 | 0.731 | 68.91 | 11.0 |
| 9.4 | 0.50 | 0.80 | 0.71 | 0.08 | -0.10 | 0.01 | 1.67 | 1.37 | 1.68 | 0.00 | 0.00 | 0.08 | 1.091 | 0.720 | 68.61 | 10.9 |
| 9.5 | 0.55 | 0.83 | 0.70 | 0.04 | -0.09 | 0.02 | 1.57 | 1.34 | 1.59 | 0.01 | -0.02 | 0.05 | 1.082 | 0.692 | 66.62 | 10.2 |
| 9.6 | 0.62 | 0.88 | 0.74 | 0.03 | -0.07 | 0.04 | 1.53 | 1.30 | 1.53 | 0.01 | -0.03 | 0.06 | 1.091 | 0.666 | 64.80 | 9.5 |
| 9.7 | 0.65 | 0.92 | 0.77 | 0.01 | -0.06 | 0.05 | 1.52 | 1.30 | 1.51 | 0.03 | -0.02 | 0.08 | 1.101 | 0.656 | 64.48 | 9.1 |
| 9.8 | 0.65 | 0.96 | 0.80 | -0.03 | -0.06 | 0.04 | 1.51 | 1.30 | 1.47 | 0.03 | -0.02 | 0.10 | 1.105 | 0.645 | 64.04 | 8.9 |
| 9.9 | 0.66 | 0.98 | 0.83 | -0.06 | -0.06 | 0.00 | 1.45 | 1.29 | 1.43 | 0.03 | -0.02 | 0.09 | 1.106 | 0.629 | 63.12 | 8.5 |
| 10.0 | 0.74 | 1.03 | 0.93 | -0.10 | -0.06 | 0.03 | 1.41 | 1.29 | 1.43 | 0.00 | -0.01 | 0.05 | 1.128 | 0.610 | 61.83 | 8.0 |
| 10.1 | 0.81 | 1.05 | 0.92 | -0.10 | -0.09 | 0.07 | 1.44 | 1.31 | 1.52 | -0.04 | -0.01 | 0.10 | 1.145 | 0.622 | 63.63 | 8.2 |
| 10.2 | 0.79 | 1.06 | 0.88 | -0.12 | -0.08 | 0.05 | 1.49 | 1.32 | 1.50 | -0.07 | -0.05 | 0.14 | 1.143 | 0.629 | 64.99 | 8.4 |
| 10.3 | 0.77 | 1.05 | 0.88 | -0.11 | -0.05 | 0.02 | 1.47 | 1.33 | 1.47 | -0.13 | -0.05 | 0.17 | 1.136 | 0.626 | 65.36 | 8.3 |
| 10.4 | 0.77 | 1.05 | 0.89 | -0.06 | -0.04 | -0.03 | 1.45 | 1.30 | 1.45 | -0.15 | -0.01 | 0.16 | 1.133 | 0.617 | 65.01 | 8.1 |
| 10.5 | 0.78 | 1.09 | 0.93 | -0.04 | -0.08 | -0.06 | 1.40 | 1.28 | 1.43 | -0.15 | -0.01 | 0.14 | 1.139 | 0.602 | 64.10 | 7.8 |
| 10.6 | 0.84 | 1.12 | 0.93 | -0.02 | -0.08 | -0.08 | 1.39 | 1.32 | 1.48 | -0.17 | -0.04 | 0.11 | 1.152 | 0.605 | 65.00 | 7.9 |
| 10.7 | 0.86 | 1.10 | 0.86 | 0.02 | -0.07 | -0.06 | 1.42 | 1.31 | 1.44 | -0.17 | -0.04 | 0.07 | 1.145 | 0.608 | 65.96 | 7.9 |
| 10.8 | 0.85 | 1.12 | 0.89 | 0.04 | -0.07 | -0.03 | 1.44 | 1.28 | 1.36 | -0.15 | -0.03 | 0.07 | 1.143 | 0.595 | 65.10 | 7.7 |
| 10.9 | 0.84 | 1.16 | 0.95 | 0.04 | -0.08 | -0.03 | 1.42 | 1.26 | 1.34 | -0.15 | -0.03 | 0.09 | 1.150 | 0.583 | 64.37 | 7.4 |
| 11.0 | 0.87 | 1.21 | 1.00 | 0.07 | -0.09 | -0.05 | 1.42 | 1.28 | 1.35 | -0.16 | -0.05 | 0.09 | 1.167 | 0.577 | 64.35 | 7.3 |
| 11.1 | 0.87 | 1.26 | 1.04 | 0.11 | -0.08 | -0.06 | 1.44 | 1.30 | 1.38 | -0.14 | -0.07 | 0.07 | 1.181 | 0.582 | 65.46 | 7.5 |
| 11.5 | 0.83 | 1.21 | 0.90 | 0.13 | -0.03 | -0.12 | 1.41 | 1.44 | 1.47 | -0.03 | -0.10 | 0.07 | 1.166 | 0.616 | 71.86 | 8.3 |
| 12.0 | 0.86 | 1.20 | 0.92 | 0.08 | 0.07 | -0.10 | 1.36 | 1.49 | 1.44 | -0.03 | -0.15 | 0.07 | 1.170 | 0.612 | 74.47 | 8.1 |
| 12.5 | 0.88 | 1.19 | 0.98 | 0.11 | 0.05 | -0.14 | 1.38 | 1.64 | 1.39 | -0.02 | 0.02 | -0.10 | 1.184 | 0.621 | 78.73 | 8.3 |
| 13.0 | 0.91 | 0.92 | 0.95 | 0.11 | 0.07 | -0.01 | 1.37 | 1.80 | 1.53 | 0.05 | 0.00 | -0.11 | 1.173 | 0.669 | 88.16 | 9.3 |
| 13.5 | 0.83 | 0.79 | 0.78 | 0.05 | 0.02 | 0.07 | 1.42 | 1.62 | 1.55 | 0.13 | 0.09 | -0.07 | 1.123 | 0.681 | 93.13 | 9.6 |
| 14.0 | 0.70 | 0.71 | 0.65 | -0.02 | -0.06 | 0.03 | 1.41 | 1.59 | 1.49 | 0.14 | 0.03 | -0.03 | 1.080 | 0.693 | 98.30 | 10.1 |
| 14.5 | 0.74 | 0.56 | 0.58 | -0.06 | -0.06 | 0.10 | 1.39 | 1.51 | 1.50 | 0.03 | -0.05 | -0.07 | 1.053 | 0.697 | 102.40 | 10.5 |
| 15.0 | 0.71 | 0.47 | 0.57 | -0.06 | 0.00 | 0.10 | 1.40 | 1.44 | 1.30 | 0.00 | -0.04 | 0.00 | 1.020 | 0.678 | 103.14 | 10.3 |
| 15.5 | 0.53 | 0.47 | 0.56 | -0.05 | 0.03 | 0.09 | 1.35 | 1.28 | 1.21 | -0.01 | 0.00 | 0.04 | 0.975 | 0.656 | 103.07 | 10.0 |
| 16.0 | 0.46 | 0.46 | 0.54 | 0.00 | -0.02 | 0.05 | 1.29 | 1.21 | 1.25 | 0.00 | 0.03 | 0.03 | 0.955 | 0.654 | 106.13 | 10.1 |
| 16.5 | 0.42 | 0.47 | 0.49 | -0.02 | -0.04 | 0.03 | 1.22 | 1.14 | 1.14 | -0.01 | 0.01 | 0.04 | 0.926 | 0.631 | 105.54 | 9.8 |
| 17.0 | 0.37 | 0.39 | 0.40 | 0.01 | -0.02 | -0.01 | 1.11 | 1.13 | 1.18 | -0.02 | 0.00 | 0.06 | 0.891 | 0.639 | 110.19 | 10.6 |
| 17.5 | 0.36 | 0.42 | 0.40 | -0.02 | -0.05 | -0.01 | 1.03 | 1.02 | 1.05 | -0.02 | -0.02 | 0.02 | 0.867 | 0.595 | 105.62 | 9.7 |
| 18.0 | 0.38 | 0.38 | 0.39 | -0.01 | -0.02 | -0.02 | 0.93 | 1.03 | 0.98 | -0.03 | -0.04 | 0.05 | 0.847 | 0.579 | 105.63 | 9.6 |
| 18.5 | 0.40 | 0.35 | 0.44 | 0.01 | 0.01 | -0.03 | 0.88 | 0.92 | 0.95 | -0.04 | -0.06 | 0.00 | 0.836 | 0.550 | 103.07 | 9.0 |
| 19.0 | 0.39 | 0.36 | 0.38 | 0.01 | 0.00 | 0.00 | 0.87 | 0.87 | 0.91 | -0.02 | -0.02 | 0.00 | 0.815 | 0.540 | 103.98 | 9.1 |
| 19.5 | 0.36 | 0.37 | 0.36 | 0.04 | 0.00 | 0.00 | 0.86 | 0.86 | 0.88 | 0.00 | 0.00 | 0.01 | 0.807 | 0.538 | 106.27 | 9.2 |
| 20.0 | 0.33 | 0.30 | 0.27 | 0.03 | 0.04 | -0.03 | 0.85 | 0.83 | 0.83 | 0.04 | -0.01 | 0.01 | 0.770 | 0.540 | 109.54 | 10.1 |
| 20.5 | 0.29 | 0.33 | 0.25 | -0.04 | 0.00 | -0.01 | 0.78 | 0.79 | 0.77 | 0.02 | 0.00 | 0.01 | 0.749 | 0.520 | 108.03 | 10.0 |
| 21.0 | 0.28 | 0.24 | 0.23 | -0.01 | 0.02 | 0.00 | 0.72 | 0.74 | 0.68 | -0.02 | 0.02 | 0.00 | 0.711 | 0.502 | 106.88 | 10.6 |
| 21.5 | 0.25 | 0.24 | 0.26 | 0.00 | -0.01 | 0.00 | 0.67 | 0.64 | 0.60 | -0.01 | 0.01 | -0.01 | 0.682 | 0.465 | 101.42 | 10.4 |
| 22.0 | 0.26 | 0.27 | 0.29 | 0.01 | -0.02 | 0.01 | 0.57 | 0.54 | 0.54 | -0.02 | 0.00 | -0.01 | 0.667 | 0.415 | 92.45 | 9.6 |
| 22.5 | 0.30 | 0.30 | 0.34 | 0.01 | -0.02 | 0.01 | 0.50 | 0.49 | 0.49 | -0.01 | 0.00 | 0.00 | 0.671 | 0.367 | 83.74 | 8.3 |
| 23.0 | 0.28 | 0.31 | 0.32 | 0.01 | 0.00 | 0.01 | 0.45 | 0.44 | 0.46 | 0.01 | -0.01 | 0.00 | 0.652 | 0.346 | 80.64 | 8.5 |

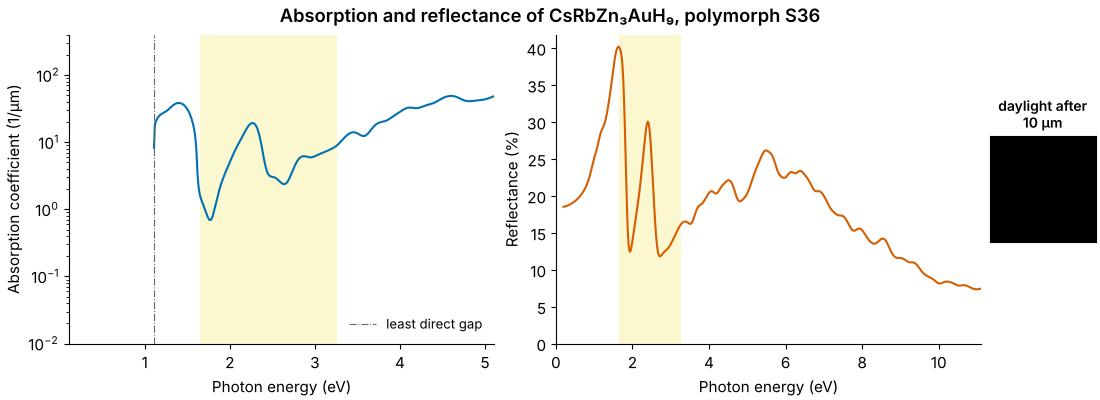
The absorption coefficient of the mean permittivity (left), and the reflectance face on as a mean over polarisations, smoothed by 0.05 eV (middle), moved up by 0.23 eV to HSE06's gap. Yellow marks the visible range. The square is the colour of daylight after 10 µm of the crystal, with no loss to reflection.

Daylight that has passed 10 µm of the crystal has the CIELAB coordinates L* 0, a* 0, b* 0, which is black. With no shift it has L* 0, a* 0, b* 0, which is black. Daylight and the eye are the CIE's standards, D65 and the observer of 1931.

These are the most prominent peaks of the mean ε₂ between bands below 11 eV, after smoothing by 0.1 eV. The shares are those of the transitions within 0.25 eV of each, by the shells on which they start and end.

| Energy (eV) | ε₂ | Largest shares |
| --- | --- | --- |
| 1.26 | 12.22 | Zn p → Au d 12%, Zn p → Zn p 10% and Au p → Au d 10% |
| 2.22 | 2.36 | Zn p → Au p 8% |
| 4.54 | 4.32 | many pairs of shells |
| 5.42 | 5.21 | many pairs of shells |

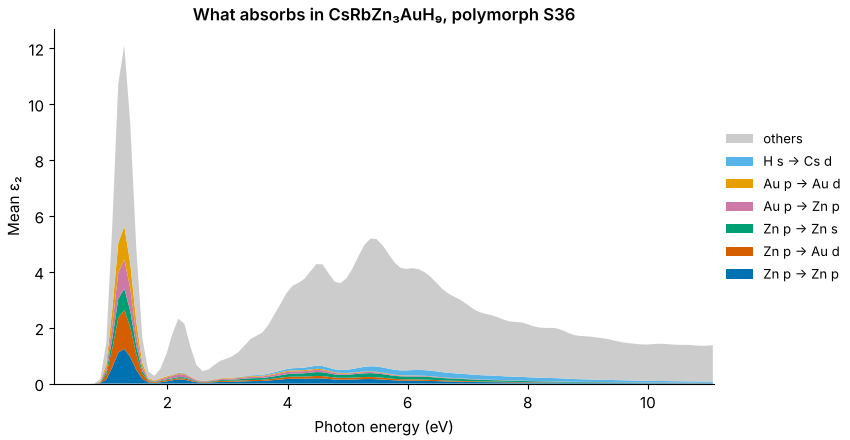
The mean ε₂, moved up by 0.23 eV to HSE06's gap, smoothed by 0.1 eV and split by the shells on which its transitions start and end. The shares are those at the coarser mesh's points, by the states' weights in the atoms' spheres.

#### Energy loss and films

A fast electron loses energy in proportion to −Im(1/ε), which peaks at a plasmon, where ε₁ passes through zero. A peak at which ε₁ stays far from zero comes from transitions between bands, and the main plasmon can lie above the range shown. Local fields, which are left out, move such peaks, and transitions above 30 eV count here only by their static part. The curve is highest near the end of its range, and isn't reliable there, since local fields can damp such a rise strongly and the calculated bands are running out.

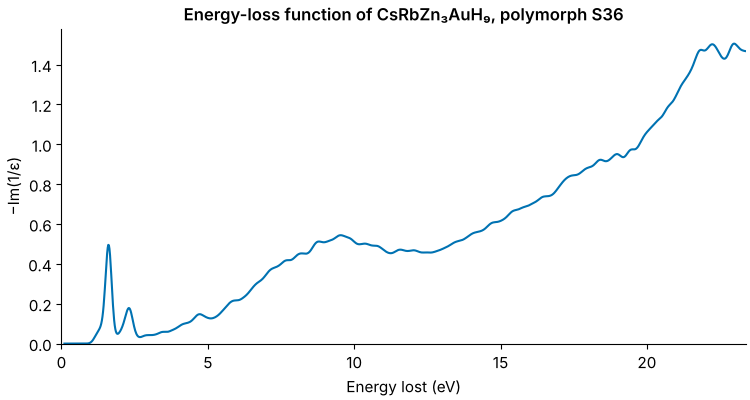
The loss function of the mean permittivity, as fast electrons would see it at small angles, moved up by 0.23 eV to HSE06's gap, smoothed by 0.1 eV.

| Peak (eV) | −Im(1/ε) | ε₁ there | ε₂ there |
| --- | --- | --- | --- |
| 1.60 | 0.50 | -0.33 | 0.24 |

A free-standing film of thickness d passes the share |(1 − r²) e^(iδ) / (1 − r² e^(2iδ))|² of the light, with r = (√ε − 1)/(√ε + 1) and δ = 2π √ε d/λ. The table gives it in %, for the mean permittivity.

| Wavelength (nm) | 50 nm | 200 nm | 1000 nm |
| --- | --- | --- | --- |
| 193 | 1.6 | 0.0 | 0.0 |
| 248 | 8.9 | 0.0 | 0.0 |
| 355 | 34.4 | 4.6 | 0.0 |
| 405 | 45.0 | 20.2 | 0.1 |
| 486 | 64.3 | 43.1 | 4.8 |
| 589 | 39.3 | 10.4 | 0.0 |
| 656 | 68.8 | 55.8 | 8.8 |
| 1064 | 9.9 | 0.3 | 0.0 |
| 1550 | 60.3 | 59.7 | 99.7 |
| 2500 | 85.4 | 41.4 | 62.4 |

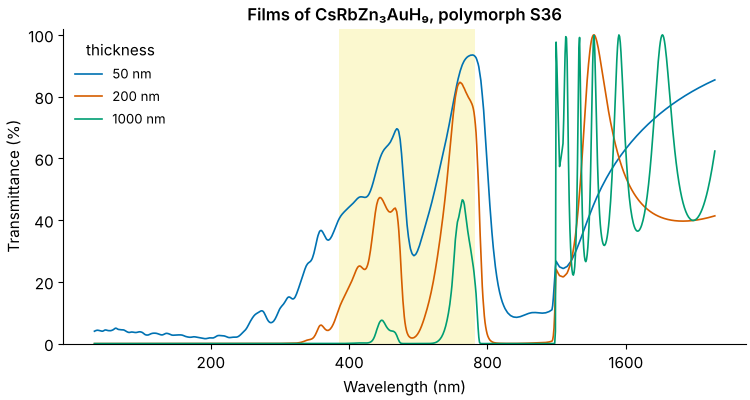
The transmittance of free-standing films of fine grains, with their interference fringes, moved up by 0.23 eV to HSE06's gap. Yellow marks the visible range.

#### Refractive index

Under the gap the principal indices are the roots of the tensor's eigenvalues, and the birefringence is the greatest less the least. The lattice's part, which lowers the index in the infrared, is left out.

| Wavelength (nm) | Least | Middle | Greatest | Mean | Birefringence |
| --- | --- | --- | --- | --- | --- |
| 1550 | 1.971 | 2.114 | 4.506 | 2.864 | 2.534 |
| 2500 | 1.961 | 2.100 | 3.859 | 2.640 | 1.898 |
| 5000 | 1.957 | 2.094 | 3.672 | 2.574 | 1.715 |

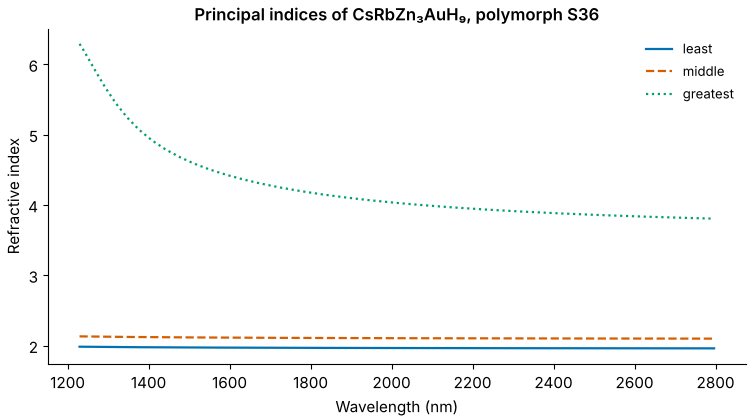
The three principal refractive indices where the crystal doesn't absorb by direct transitions, moved up by 0.23 eV to HSE06's gap. The lattice's part is left out.

Up to 0.83 eV the mean permittivity fits Sellmeier's form n² = 4.3436 + 2.7588 λ²/(λ² − 1.13100), with λ in µm, and misses by 3.9e-03 as a root mean square. From it come the group index, n − λ dn/dλ, and the dispersion of the group velocity, λ³/(2πc²) d²n/dλ². The lattice's part, which turns the dispersion negative in the infrared, is left out.

| Wavelength (nm) | Index | Group index | Dispersion (fs²/mm) |
| --- | --- | --- | --- |
| 1550 | 3.091 | 4.591 | 25002 |
| 2500 | 2.777 | 3.045 | 4493 |

#### As a solar absorber

A film of thickness d with a mirror behind it absorbs the share 1 − exp(−2αd) of each energy in the standard spectrum AM1.5G (ASTM G173, 1000 W/m²), which gives its short-circuit current J. Its dark current is taken as the emission of a perfect absorber with its gap of 1.1019 eV, without spin–orbit coupling, at 300 K: J₀ = 2πq (kT)³ (x² + 2x + 2) exp(−x)/(h³c²) = 1.61e-13 mA/cm², with q the electron's charge and x the gap over kT. So a weak edge lowers the current, and isn't allowed to raise the open-circuit voltage, V = kT ln(J/J₀ + 1)/q. The efficiency is the greatest power on the diode's curve, J × V × the fill factor, over the sunlight's. All the sunlight above the gap would give 44.2 mA/cm² and 32.9%, which is Shockley and Queisser's limit. Defects, reflection and transport are left out.

| Thickness (nm) | J (mA/cm²) | Share of the light above the gap (%) | V (V) | Fill factor | Efficiency (%) |
| --- | --- | --- | --- | --- | --- |
| 50 | 26.90 | 61 | 0.847 | 0.866 | 19.7 |
| 100 | 32.52 | 74 | 0.852 | 0.867 | 24.0 |
| 200 | 36.96 | 84 | 0.855 | 0.867 | 27.4 |
| 500 | 41.27 | 93 | 0.858 | 0.868 | 30.7 |
| 1000 | 43.12 | 98 | 0.859 | 0.868 | 32.1 |
| 2000 | 43.90 | 99 | 0.859 | 0.868 | 32.7 |
| 5000 | 44.06 | 100 | 0.859 | 0.868 | 32.8 |

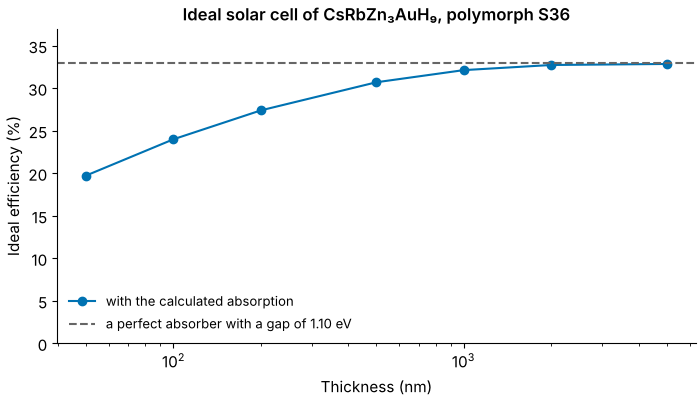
An ideal solar cell's efficiency against the film's thickness, with two passes of the light and a perfect absorber's dark current.

#### Error bars

Each value was found again from the coarser mesh's spectrum, and with the gap raised by its own error bar. Its error bar is the root of the sum of the two changes' squares. That covers the sampling of the Brillouin zone alone. The last column has each value with r²SCAN+rVV10's own gap, and so shows how much it hangs on the functional. Neither covers excitons, local fields or the lattice's motion.

|  | Finer mesh | Coarser mesh | Gap raised by its error bar | ± | With no shift |
| --- | --- | --- | --- | --- | --- |
| Mean electronic permittivity after the shift | 7.097 | 8.278 | 6.881 | 1.200 | 7.904 |
| Least principal permittivity | 3.823 | 3.798 | 3.789 | 0.042 | 3.932 |
| Greatest principal permittivity | 13.092 | 16.649 | 12.524 | 3.602 | 15.257 |
| Mean index at 1550 nm | 2.8636 | 3.0993 | 2.7646 | 0.2557 | – |
| Birefringence at 1550 nm without local fields | 2.5343 | 3.2542 | 2.2691 | 0.7672 | – |
| Energy at which absorption first reaches 1 per µm (eV) | 1.108 | 1.108 | 1.185 | 0.077 | 0.876 |
| Absorption 0.5 eV above the least direct gap (1/µm) | 7.01 | 28.82 | 8.15 | 21.84 | 3.62 |
| Absorption 1 eV above the least direct gap (1/µm) | 9.87 | 1.55 | 10.27 | 8.33 | 8.63 |
| Ideal solar efficiency of a 500 nm film (%) | 30.70 | 29.18 | 31.08 | 1.56 | 25.53 |
| Ideal solar efficiency of a 2 µm film (%) | 32.73 | 32.16 | 33.03 | 0.64 | 27.80 |
| Solar limit of a perfect absorber with the same gap (%) | 32.95 | 32.95 | 33.44 | 0.49 | 28.02 |
| Reflectance at 589 nm (%) | 17.54 | 34.99 | 14.82 | 17.67 | 28.13 |

The error bar of HSE06's gaps is the 0.0769 eV between its two meshes, and covers the mesh alone.

#### Limits

The shift rests on HSE06. Another hybrid can give another gap, which the error bars don't cover.

Local fields differ between the axes, so they can change the birefringence by far more than its error bar here. A self-consistent response to a field includes them, and this spectrum doesn't.

Gaussians at a few k-points give the absorption just above the edge as separate bumps, and what they spill under the least direct gap is cut from ε₂ but kept in ε₁. So the onset and any thin film's efficiency are rough.



Further known sources of error: the limited number of empty bands.
